# Simulated properties of Fr5Hg, polymorph S188

Fr5Hg is treated as an alloy, with no charges. A structure search gave the polymorphs and their orderings their names. “The learned potential” is the interatomic potential of that search. PET-MAD and PET-OMat are open learned potentials, and are named wherever they're used. Our DFT code, like VASP, is a plane-wave DFT code. These logs supplement a report on the compound, whose other calculations supply the inputs that aren't derived here.

S188, an ordered state, as partly relaxed in r²SCAN+rVV10 with no U, in fractional coordinates:
P1; a 5.205, b 9.590, c 45.142, α 86.4, β 87.3, γ 89.0
Fr 0.653 0.182 0.601
Fr 0.024 0.509 0.200
Fr 0.571 0.126 0.793
Fr 0.826 0.519 0.400
Fr 0.406 0.055 0.998
Fr 0.388 0.720 0.096
Fr 0.250 0.926 0.695
Fr 0.350 0.698 0.300
Fr 0.451 0.798 0.896
Fr 0.922 0.538 0.995
Fr 0.930 0.225 0.101
Fr 0.752 0.431 0.697
Fr 0.797 0.198 0.295
Fr 0.883 0.287 0.895
Fr 0.693 0.216 0.495
Fr 0.159 0.681 0.600
Fr 0.465 0.997 0.199
Fr 0.121 0.612 0.798
Fr 0.335 0.023 0.398
Fr 0.200 0.716 0.495
Hg 0.676 0.863 0.548
Hg 0.173 0.032 0.548
Hg 0.177 0.360 0.548
Hg 0.678 0.532 0.548
Fr has 0 to 9 neighbours at 3.82–5.19 Å; Hg has 7 or 8 neighbours at 3.05–4.03 Å (uncounted ones from 3.10).

A calculation below may use another cell or other axes, or relax the structure again.

## Charges and bonding of Fr5Hg in polymorph S188

It is one ordered structure, in space group P1.

Bader's analysis divides space at the surfaces across which the electron density has no gradient, so that each nucleus has a basin. The basins were found in the density of all electrons, rebuilt from the projector-augmented waves, with the weights of Yu and Trinkle in critic2. The smooth valence density was then added up in them, since a grid can't resolve the cusps at the nuclei.

The cell has 24 atoms, and these vectors in Å, which fix the axes x, y and z and all fractional coordinates: a₁ = (5.2050, 0.0000, 0.0000); a₂ = (0.1662, 9.5891, 0.0000); a₃ = (2.1287, 2.8053, 45.0043). The density is that of r²SCAN+rVV10 in VASP at 600 eV, on a 7×4×1 mesh of k-points, and is tabulated on a grid of 80×144×648 points.

```
       N       E                     dE             d eps       ncg     rms          rms(c)
DAV:   1    -0.143594692708E+04   -0.14359E+04   -0.10001E+01  5504   0.959E+00    0.233E+01
DAV:   2    -0.143486577930E+04    0.10811E+01   -0.66926E+00  6784   0.443E+00    0.765E+00
DAV:   3    -0.143490582778E+04   -0.40048E-01   -0.29408E-01  6440   0.141E+00    0.464E+00
DAV:   4    -0.143489964855E+04    0.61792E-02   -0.95553E-02  7432   0.728E-01    0.235E+00
DAV:   5    -0.143490453790E+04   -0.48893E-02   -0.27980E-02  6896   0.365E-01    0.610E-01
DAV:   6    -0.143490658266E+04   -0.20448E-02   -0.60246E-03  6800   0.210E-01    0.258E-01
DAV:   7    -0.143490710361E+04   -0.52095E-03   -0.91371E-04  6720   0.850E-02    0.107E-01
DAV:   8    -0.143490743968E+04   -0.33606E-03   -0.48556E-04  5128   0.640E-02    0.425E-02
DAV:   9    -0.143490753889E+04   -0.99217E-04   -0.16960E-04  4832   0.336E-02    0.181E-02
DAV:  10    -0.143490756981E+04   -0.30919E-04   -0.25711E-05  3480   0.193E-02    0.139E-02
DAV:  11    -0.143490760790E+04   -0.38086E-04   -0.88680E-05  4224   0.294E-02    0.145E-02
DAV:  12    -0.143490761219E+04   -0.42965E-05   -0.12235E-05  3624   0.127E-02
   1 F= -.14349076E+04 E0= -.14348486E+04  d E =-.117947E+00
```

This is critic2's table, with the atoms in order of atomic number. Volumes are in bohr³, each of 0.14818 Å³. The last column has the valence electrons in each basin, and the columns cp, ncp and mult, which label the sites, aren't used. Nor are Pop and Lap, the sums of the whole density and its Laplacian, which the cusps spoil.

```
* Integrated atomic properties
# Integrable properties 1 to 4
# Id   cp   ncp   Name  Z   mult     Volume            Pop             Lap          electrons
  1    1    1      Hg   80  --   2.80423462E+02  8.44976742E+01 -3.96593506E-01  2.04616544E+01
  2    2    2      Hg   80  --   2.80896824E+02  7.89439629E+01 -2.60634216E+00  2.04644566E+01
  3    3    3      Hg   80  --   2.80257892E+02  1.00872539E+02  1.23705564E+00  2.04621925E+01
  4    4    4      Hg   80  --   2.80806537E+02  7.75664396E+01 -1.16348833E+00  2.04652208E+01
  5    5    5      Fr   87  --   4.58504560E+02  8.13519734E+01  9.01192281E-01  8.51866562E+00
  6    6    6      Fr   87  --   7.50687356E+02  8.30447725E+01  1.15761448E+00  8.98791848E+00
  7    7    7      Fr   87  --   7.58718659E+02  8.90978527E+01 -1.59322070E+00  9.00967852E+00
  8    8    8      Fr   87  --   7.69344968E+02  9.28549297E+01  3.47450763E+00  9.02019886E+00
  9    9    9      Fr   87  --   7.68484480E+02  8.02495758E+01 -1.47868883E-01  8.99737386E+00
  10   10   10     Fr   87  --   7.70696288E+02  8.61785908E+01 -1.29239925E+00  8.99440580E+00
  11   11   11     Fr   87  --   7.63909649E+02  8.07956276E+01  3.33417893E+00  9.01467736E+00
  12   12   12     Fr   87  --   7.61621735E+02  8.17169700E+01  5.54803240E-01  9.01487670E+00
  13   13   13     Fr   87  --   7.59489592E+02  8.88813466E+01 -2.95149011E-01  8.98718941E+00
  14   14   14     Fr   87  --   7.70865731E+02  8.09110972E+01  1.29321373E+00  9.00383752E+00
  15   15   15     Fr   87  --   7.70042883E+02  8.00866455E+01 -8.96125501E-01  9.00306561E+00
  16   16   16     Fr   87  --   7.61402508E+02  8.25591656E+01 -1.12365303E+00  9.01756492E+00
  17   17   17     Fr   87  --   7.62051629E+02  8.05241107E+01  4.12344893E-01  9.01128914E+00
  18   18   18     Fr   87  --   7.53922446E+02  8.39967481E+01  8.26597601E-01  8.99510501E+00
  19   19   19     Fr   87  --   4.58075751E+02  7.95641845E+01 -1.21251774E-01  8.51781897E+00
  20   20   20     Fr   87  --   4.54189210E+02  9.04068536E+01 -4.05917429E+00  8.51553754E+00
  21   21   21     Fr   87  --   7.52743212E+02  8.47395513E+01  6.25161634E-01  8.99771378E+00
  22   22   22     Fr   87  --   7.62568301E+02  8.97830329E+01 -1.43669294E-02  9.01273719E+00
  23   23   23     Fr   87  --   7.70085515E+02  8.68055404E+01 -4.61786560E-01  9.00972746E+00
  24   24   24     Fr   87  --   4.58315788E+02  1.62611439E+02  3.54749862E-01  8.51709374E+00
------------------------------------------------------------------------------------------------
  Sum                            1.51581050E+04  2.10804062E+03  5.31298894E-11  2.60000000E+02
```

critic2 took 25.7 s, reading the grids included, with 16 threads (AMD EPYC).

The basins hold 260.000 of the cell's 260 valence electrons, and fill 2246.20 of its 2246.20 Å³. An atom's charge is the valence count that the calculation gives it, less the electrons N in its basin. Its radius is that of a sphere of the basin's volume.

| Site | Atoms | Fractional position | Valence | N | Charge (e) | Volume (Å³) | Radius (Å) |
| --- | --- | --- | --- | --- | --- | --- | --- |
| Fr1 | 1 | 0.653 0.182 0.601 | 9 | 8.519 | +0.481 | 67.94 | 2.53 |
| Fr2 | 1 | 0.024 0.509 0.200 | 9 | 8.988 | +0.012 | 111.24 | 2.98 |
| Fr3 | 1 | 0.571 0.126 0.793 | 9 | 9.010 | -0.010 | 112.43 | 2.99 |
| Fr4 | 1 | 0.826 0.519 0.400 | 9 | 9.020 | -0.020 | 114.01 | 3.01 |
| Fr5 | 1 | 0.406 0.055 0.998 | 9 | 8.997 | +0.003 | 113.88 | 3.01 |
| Fr6 | 1 | 0.388 0.720 0.096 | 9 | 8.994 | +0.006 | 114.21 | 3.01 |
| Fr7 | 1 | 0.250 0.926 0.695 | 9 | 9.015 | -0.015 | 113.20 | 3.00 |
| Fr8 | 1 | 0.350 0.698 0.300 | 9 | 9.015 | -0.015 | 112.86 | 3.00 |
| Fr9 | 1 | 0.451 0.798 0.896 | 9 | 8.987 | +0.013 | 112.54 | 3.00 |
| Fr10 | 1 | 0.922 0.538 0.995 | 9 | 9.004 | -0.004 | 114.23 | 3.01 |
| Fr11 | 1 | 0.929 0.225 0.101 | 9 | 9.003 | -0.003 | 114.11 | 3.01 |
| Fr12 | 1 | 0.752 0.431 0.697 | 9 | 9.018 | -0.018 | 112.83 | 3.00 |
| Fr13 | 1 | 0.797 0.198 0.295 | 9 | 9.011 | -0.011 | 112.92 | 3.00 |
| Fr14 | 1 | 0.883 0.287 0.895 | 9 | 8.995 | +0.005 | 111.72 | 2.99 |
| Fr15 | 1 | 0.693 0.216 0.495 | 9 | 8.518 | +0.482 | 67.88 | 2.53 |
| Fr16 | 1 | 0.159 0.681 0.600 | 9 | 8.515 | +0.485 | 67.30 | 2.52 |
| Fr17 | 1 | 0.465 0.997 0.199 | 9 | 8.998 | +0.002 | 111.55 | 2.99 |
| Fr18 | 1 | 0.121 0.612 0.798 | 9 | 9.013 | -0.013 | 113.00 | 3.00 |
| Fr19 | 1 | 0.335 0.023 0.398 | 9 | 9.010 | -0.010 | 114.11 | 3.01 |
| Fr20 | 1 | 0.200 0.716 0.495 | 9 | 8.517 | +0.483 | 67.92 | 2.53 |
| Hg1 | 1 | 0.676 0.863 0.548 | 20 | 20.462 | -0.462 | 41.55 | 2.15 |
| Hg2 | 1 | 0.173 0.032 0.548 | 20 | 20.465 | -0.465 | 41.62 | 2.15 |
| Hg3 | 1 | 0.177 0.360 0.548 | 20 | 20.462 | -0.462 | 41.53 | 2.15 |
| Hg4 | 1 | 0.678 0.532 0.548 | 20 | 20.465 | -0.465 | 41.61 | 2.15 |

For an error bar the charges were found again in r²SCAN with lighter settings: 500 eV, a 5×3×1 mesh, a grid of 64×120×540 points and no rVV10.

```
* Integrated atomic properties
# Integrable properties 1 to 4
# Id   cp   ncp   Name  Z   mult     Volume            Pop             Lap          electrons
  1    1    1      Hg   80  --   2.80141211E+02  7.54197767E+01 -9.08681177E-01  2.04629975E+01
  2    2    2      Hg   80  --   2.80691630E+02  8.29012257E+01  6.12894619E-01  2.04655300E+01
  3    3    3      Hg   80  --   2.79970229E+02  7.75094972E+01 -8.43034887E-01  2.04632832E+01
  4    4    4      Hg   80  --   2.80603745E+02  7.56497427E+01  7.05973484E-01  2.04666215E+01
  5    5    5      Fr   87  --   4.57286278E+02  8.00175773E+01  3.59636945E-01  8.51347257E+00
  6    6    6      Fr   87  --   7.51615028E+02  8.14593609E+01  9.09520477E-01  8.98982965E+00
  7    7    7      Fr   87  --   7.58369923E+02  7.97948191E+01  8.35597076E-02  9.00718350E+00
  8    8    8      Fr   87  --   7.73369986E+02  9.08888106E+01  1.59249022E+00  9.03037425E+00
  9    9    9      Fr   87  --   7.65470344E+02  8.15197109E+01  7.50072872E-01  8.99176750E+00
  10   10   10     Fr   87  --   7.68414575E+02  8.31534150E+01 -2.49471297E-01  8.99005921E+00
  11   11   11     Fr   87  --   7.65899189E+02  8.41652986E+01 -3.06649713E-01  9.02052765E+00
  12   12   12     Fr   87  --   7.60276293E+02  8.01948528E+01 -1.07226038E-01  9.01075891E+00
  13   13   13     Fr   87  --   7.60547088E+02  8.03109334E+01 -3.66694249E-01  8.98924774E+00
  14   14   14     Fr   87  --   7.66184873E+02  8.06084592E+01 -1.16015403E-01  8.99449444E+00
  15   15   15     Fr   87  --   7.67573724E+02  7.96314320E+01 -3.37464868E-01  8.99858096E+00
  16   16   16     Fr   87  --   7.64459952E+02  9.07129188E+01 -1.00378673E+00  9.02540971E+00
  17   17   17     Fr   87  --   7.62929059E+02  8.07015931E+01 -4.41115603E-01  9.01214014E+00
  18   18   18     Fr   87  --   7.56932589E+02  8.01306743E+01 -4.41321117E-01  9.00202693E+00
  19   19   19     Fr   87  --   4.56677172E+02  8.70121008E+01 -1.22199865E+00  8.51228512E+00
  20   20   20     Fr   87  --   4.53118695E+02  9.08442330E+01 -4.22213491E-01  8.51063544E+00
  21   21   21     Fr   87  --   7.53407977E+02  7.99178151E+01  8.29983490E-02  8.99877344E+00
  22   22   22     Fr   87  --   7.63543375E+02  8.02535871E+01  1.83690133E+00  9.01335450E+00
  23   23   23     Fr   87  --   7.73734489E+02  8.06501833E+01 -3.11408488E-01  9.01900796E+00
  24   24   24     Fr   87  --   4.56887551E+02  8.02966346E+01  1.43033709E-01  8.51163914E+00
------------------------------------------------------------------------------------------------
  Sum                            1.51581050E+04  1.96374465E+03  5.32915378E-12  2.60000001E+02
```

critic2 took 10.8 s, reading the grids included, with 16 threads (AMD EPYC).

The error bar is the size of the change in each element's mean. It covers the settings, but neither the functional nor the choice of how to divide space.

| Element | First run (e) | Lighter settings (e) | ± |
| --- | --- | --- | --- |
| Fr | +0.093 | +0.093 | 0.000 |
| Hg | -0.463 | -0.465 | 0.001 |

Hirshfeld's rule divides space otherwise. It shares the density at each point among the atoms in proportion to their free, neutral densities, and usually gives smaller charges. Here it was applied to the smooth valence density of the first run.

```
* Integrated atomic properties
# Integrable properties 1 to 4
# Id   cp   ncp   Name  Z   mult     Volume            Pop             Lap          electrons
  1    1    1      Hg   80  --   2.21813829E+02  8.41142465E+01 -8.05706995E-01  2.00797501E+01
  2    2    2      Hg   80  --   2.21741761E+02  7.85586188E+01 -8.02836719E-01  2.00806529E+01
  3    3    3      Hg   80  --   2.21846795E+02  1.00489000E+02 -8.03379443E-01  2.00801780E+01
  4    4    4      Hg   80  --   2.21932555E+02  7.71798838E+01 -8.10519787E-01  2.00801886E+01
  5    5    5      Fr   87  --   5.43192709E+02  8.17755945E+01  7.93246492E-01  8.94076009E+00
  6    6    6      Fr   87  --   7.57266001E+02  8.30567448E+01  5.89080404E-04  8.99989830E+00
  7    7    7      Fr   87  --   7.54440168E+02  8.90902340E+01 -6.27431653E-04  9.00205584E+00
  8    8    8      Fr   87  --   7.42044956E+02  9.28113884E+01  8.18546564E-03  8.97665397E+00
  9    9    9      Fr   87  --   7.69824829E+02  8.02519143E+01  9.84284233E-05  8.99971574E+00
  10   10   10     Fr   87  --   7.72717421E+02  8.61824466E+01  2.64782165E-04  8.99826180E+00
  11   11   11     Fr   87  --   7.38852385E+02  8.07560824E+01  8.62645123E-03  8.97511806E+00
  12   12   12     Fr   87  --   7.54916259E+02  8.17051250E+01 -1.07239886E-03  9.00302738E+00
  13   13   13     Fr   87  --   7.64613867E+02  8.88905338E+01  7.75297709E-04  8.99636651E+00
  14   14   14     Fr   87  --   7.68789079E+02  8.09073743E+01 -2.53437604E-04  9.00011078E+00
  15   15   15     Fr   87  --   7.68391132E+02  8.00838762E+01 -2.37301138E-04  9.00029510E+00
  16   16   16     Fr   87  --   7.36392477E+02  8.25205145E+01  7.44255561E-03  8.97891452E+00
  17   17   17     Fr   87  --   7.57139250E+02  8.05154060E+01 -5.68721260E-04  9.00258159E+00
  18   18   18     Fr   87  --   7.57254514E+02  8.40029248E+01  1.84576803E-04  9.00129379E+00
  19   19   19     Fr   87  --   5.43506681E+02  7.99886511E+01  7.94146488E-01  8.94076608E+00
  20   20   20     Fr   87  --   5.39153224E+02  9.08351896E+01  8.05635606E-01  8.94236240E+00
  21   21   21     Fr   87  --   7.53695786E+02  8.47410641E+01  2.55653458E-04  8.99922364E+00
  22   22   22     Fr   87  --   7.57095275E+02  8.97734727E+01 -1.01019858E-03  9.00317539E+00
  23   23   23     Fr   87  --   7.48065005E+02  8.67727061E+01  7.15795898E-03  8.97688441E+00
  24   24   24     Fr   87  --   5.43419018E+02  1.63037631E+02  7.99603599E-01  8.94176469E+00
------------------------------------------------------------------------------------------------
  Sum                            1.51581050E+04  2.10804062E+03  1.65209180E-09  2.60000000E+02
```

critic2 took 46.4 s, reading the grids included, with 16 threads (AMD EPYC).

| Element | Valence | Mean N | Hirshfeld charge (e) | Bader charge (e) |
| --- | --- | --- | --- | --- |
| Fr | 9 | 8.984 | +0.016 | +0.093 |
| Hg | 20 | 20.080 | -0.080 | -0.463 |

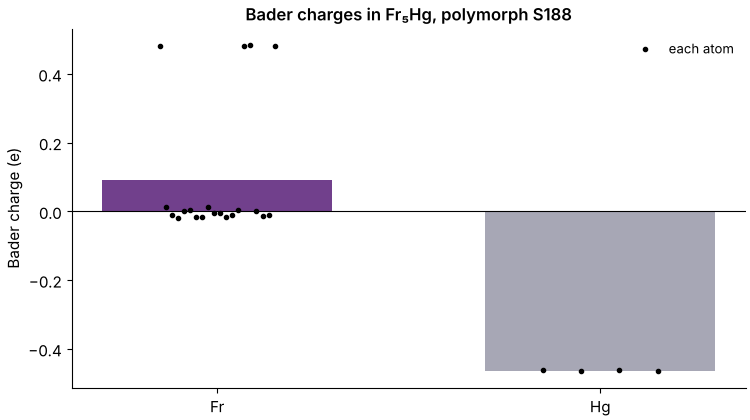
The Bader charge of each atom (dots) and each element's mean (bars).

Neighbours are pairs with no third atom in the sphere that they span, and within 1.2 times either atom's nearest distance, with each distance scaled by the two covalent radii. A contact with under a fifth of the density of the densest one between the same elements is left out, as is one whose line dips twice. Along each pair's straight line the density of all electrons was interpolated, and its least value found. That lies close to the bond critical point of an unbent bond. It is low where closed shells touch, and higher where electrons are shared. Its place divides the distance into two radii.

| Pair | Distance (Å) | In the cell | Least density (e/Å³) | First radius (Å) | Second radius (Å) |
| --- | --- | --- | --- | --- | --- |
| Hg3–Hg4 | 3.049 | 1 | 0.211 | 1.52 | 1.52 |
| Hg1–Hg2 | 3.053 | 1 | 0.210 | 1.53 | 1.53 |
| Hg1–Hg2 | 3.077 | 1 | 0.203 | 1.54 | 1.54 |
| Fr15–Hg3 | 3.817 | 1 | 0.065 | 1.91 | 1.91 |
| Fr16–Hg4 | 3.820 | 1 | 0.064 | 1.91 | 1.91 |
| Fr1–Hg3 | 3.835 | 1 | 0.063 | 1.92 | 1.92 |
| Fr20–Hg1 | 3.841 | 1 | 0.062 | 1.92 | 1.92 |
| Fr16–Hg1 | 3.848 | 1 | 0.062 | 1.92 | 1.92 |
| Fr20–Hg4 | 3.848 | 1 | 0.062 | 1.92 | 1.92 |
| Fr1–Hg2 | 3.854 | 1 | 0.061 | 1.93 | 1.93 |
| Fr16–Hg1 | 3.854 | 1 | 0.061 | 1.93 | 1.93 |
| Fr20–Hg1 | 3.858 | 1 | 0.061 | 1.93 | 1.93 |
| Fr15–Hg2 | 3.869 | 1 | 0.060 | 1.93 | 1.93 |
| Fr16–Hg4 | 3.874 | 1 | 0.059 | 1.94 | 1.94 |
| Fr1–Hg3 | 3.888 | 1 | 0.058 | 1.94 | 1.94 |
| Fr15–Hg3 | 3.890 | 1 | 0.058 | 1.95 | 1.95 |
| Fr20–Hg4 | 3.891 | 1 | 0.058 | 1.95 | 1.95 |
| Fr15–Hg2 | 3.897 | 1 | 0.058 | 1.95 | 1.95 |
| Fr1–Hg2 | 3.901 | 1 | 0.057 | 1.95 | 1.95 |
| Fr20–Hg2 | 3.957 | 1 | 0.053 | 1.98 | 1.98 |
| Fr15–Hg4 | 3.973 | 1 | 0.051 | 1.99 | 1.99 |
| Fr16–Hg3 | 3.987 | 1 | 0.051 | 1.99 | 1.99 |
| Fr16–Hg2 | 3.991 | 1 | 0.051 | 2.00 | 2.00 |
| Fr1–Hg1 | 3.994 | 1 | 0.050 | 2.00 | 2.00 |
| Fr1–Hg4 | 3.998 | 1 | 0.050 | 2.00 | 2.00 |
| Fr15–Hg1 | 4.029 | 1 | 0.048 | 2.01 | 2.01 |
| Fr20–Hg3 | 4.029 | 1 | 0.048 | 2.01 | 2.01 |

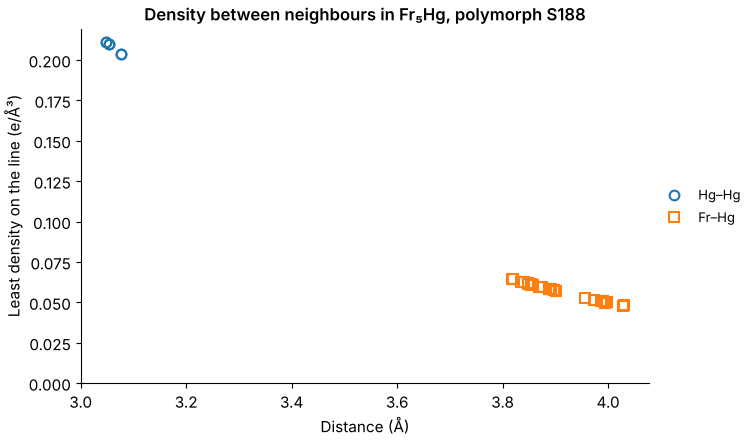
The least electron density on the straight line between each pair of neighbours, against their distance.

This is the density in e/Å³ along the densest contact of each pair of elements, against the share of the way from the first atom to the second.

| Share | Hg–Hg, 3.05 Å | Fr–Hg, 3.82 Å |
| --- | --- | --- |
| 0.15 | 16.9 | 8.3 |
| 0.20 | 6.87 | 2.38 |
| 0.25 | 2.73 | 1.06 |
| 0.30 | 1.19 | 0.53 |
| 0.35 | 0.589 | 0.264 |
| 0.40 | 0.341 | 0.135 |
| 0.45 | 0.239 | 0.0796 |
| 0.50 | 0.211 | 0.0645 |
| 0.55 | 0.239 | 0.0758 |
| 0.60 | 0.341 | 0.117 |
| 0.65 | 0.589 | 0.207 |
| 0.70 | 1.19 | 0.419 |
| 0.75 | 2.73 | 0.982 |
| 0.80 | 6.87 | 2.73 |
| 0.85 | 16.9 | 8.56 |

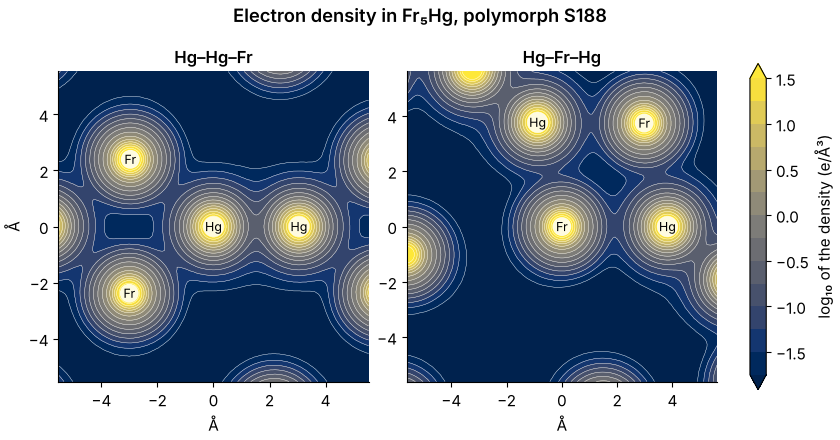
The density of all electrons in planes through Hg–Hg–Fr and Hg–Fr–Hg, with contours a quarter of a decade apart. Atoms within 0.35 Å of a plane are labelled.

The electron localisation function, ELF, is near 1 where electrons pair, 0.5 in a uniform gas, and near 0 between closed shells. It was found from the smooth valence orbitals on a grid of 32×60×270 points, so it is only qualitative near a nucleus, and means nothing inside the cores. These are its values along the same lines.

| Share | Hg–Hg | Fr–Hg |
| --- | --- | --- |
| 0.25 | 0.49 | 0.89 |
| 0.30 | 0.40 | 0.83 |
| 0.35 | 0.32 | 0.69 |
| 0.40 | 0.26 | 0.35 |
| 0.45 | 0.21 | 0.10 |
| 0.50 | 0.19 | 0.06 |
| 0.55 | 0.21 | 0.12 |
| 0.60 | 0.26 | 0.26 |
| 0.65 | 0.32 | 0.33 |
| 0.70 | 0.40 | 0.35 |
| 0.75 | 0.49 | 0.40 |

| Pair | Mean ELF where the density is least |
| --- | --- |
| Hg–Hg | 0.19 |
| Fr–Hg | 0.06 |

Its maxima above 0.6 that lie over 0.45 Å from every nucleus mark bonding pairs, lone pairs, or the closed outer shell of an anion or a cation. One this close to a heavy atom can lie inside its core. In a void with almost no density the function is unreliable. This is the highest beside each site.

| Nearest site | ELF | Fractional position | Distance (Å) | Next nearest | Its distance (Å) |
| --- | --- | --- | --- | --- | --- |
| Fr1 | 0.90 | 0.656 0.183 0.581 | 0.87 | Hg3 | 3.36 |
| Fr20 | 0.90 | 0.188 0.717 0.515 | 0.88 | Hg1 | 3.33 |
| Fr16 | 0.90 | 0.156 0.667 0.581 | 0.86 | Hg4 | 3.30 |
| Fr15 | 0.90 | 0.688 0.217 0.515 | 0.91 | Hg3 | 3.31 |
| Fr9 | 0.90 | 0.438 0.783 0.915 | 0.87 | Fr5 | 4.69 |
| Fr6 | 0.90 | 0.406 0.733 0.115 | 0.88 | Fr2 | 4.67 |
| Fr5 | 0.90 | 0.375 0.017 0.981 | 0.86 | Fr9 | 4.52 |
| Fr11 | 0.90 | 0.938 0.217 0.081 | 0.88 | Fr5 | 4.73 |
| Fr4 | 0.90 | 0.875 0.450 0.389 | 0.87 | Fr19 | 4.71 |
| Fr10 | 0.90 | 0.906 0.583 0.978 | 0.87 | Fr9 | 4.83 |
| Fr2 | 0.90 | 0.000 0.500 0.181 | 0.87 | Fr11 | 4.66 |
| Fr13 | 0.90 | 0.781 0.167 0.278 | 0.87 | Fr17 | 4.40 |
| Fr14 | 0.90 | 0.875 0.283 0.915 | 0.89 | Fr10 | 4.50 |
| Fr7 | 0.90 | 0.125 0.983 0.700 | 0.87 | Fr12 | 4.68 |
| Fr17 | 0.90 | 0.469 0.000 0.219 | 0.88 | Fr13 | 4.48 |
| Fr8 | 0.90 | 0.344 0.683 0.281 | 0.88 | Fr2 | 4.53 |
| Fr12 | 0.90 | 0.656 0.500 0.704 | 0.88 | Fr7 | 4.57 |
| Fr3 | 0.90 | 0.719 0.083 0.793 | 0.87 | Fr18 | 4.95 |
| Fr18 | 0.90 | 0.969 0.650 0.800 | 0.87 | Fr3 | 4.98 |
| Fr19 | 0.90 | 0.281 0.100 0.389 | 0.88 | Fr4 | 4.67 |

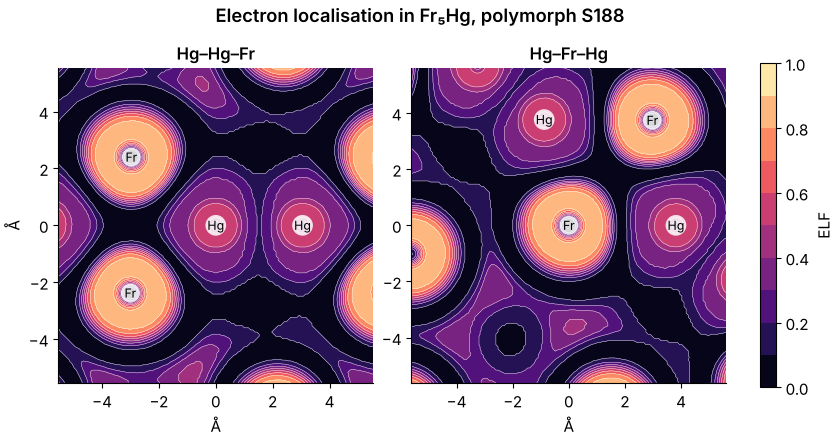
The electron localisation function of the valence electrons in planes through Hg–Hg–Fr and Hg–Fr–Hg. Atoms within 0.35 Å of a plane are labelled, and values inside their cores mean nothing. Any specks or ragged edges where the density is low are numerical noise.

VASP averages an electron's electrostatic energy in the smooth density over a small sphere round each nucleus. Between atoms of one element, a lower energy tends to bind the core electrons more tightly. It isn't a core level, which also feels exchange and correlation, and the true shape of the atom's own shells inside its sphere. So calculated core levels can split by more or less. These are VASP's values in eV, with the atoms in order of atomic number.

```
 average (electrostatic) potential at core
       1-100.3799       2-100.3773       3-100.3795       4-100.3814       5 -59.9156
       6 -60.4749       7 -60.4741       8 -60.5238       9 -60.4837      10 -60.4879
      11 -60.5260      12 -60.4672      13 -60.4901      14 -60.4810      15 -60.4785
      16 -60.5121      17 -60.4653      18 -60.4731      19 -59.9177      20 -59.8996
      21 -60.4794      22 -60.4642      23 -60.5190      24 -59.9024
```

| Site | Energy at the core (eV) | Below the element's mean (eV) | Madelung potential of the Bader charges (V) |
| --- | --- | --- | --- |
| Fr1 | -59.916 | -0.46 | -4.29 |
| Fr2 | -60.475 | +0.10 | +0.28 |
| Fr3 | -60.474 | +0.10 | +0.29 |
| Fr4 | -60.524 | +0.15 | +0.44 |
| Fr5 | -60.484 | +0.11 | +0.41 |
| Fr6 | -60.488 | +0.12 | +0.39 |
| Fr7 | -60.526 | +0.15 | +0.43 |
| Fr8 | -60.467 | +0.10 | +0.26 |
| Fr9 | -60.490 | +0.12 | +0.33 |
| Fr10 | -60.481 | +0.11 | +0.44 |
| Fr11 | -60.478 | +0.11 | +0.42 |
| Fr12 | -60.512 | +0.14 | +0.44 |
| Fr13 | -60.465 | +0.09 | +0.25 |
| Fr14 | -60.473 | +0.10 | +0.35 |
| Fr15 | -59.918 | -0.45 | -4.29 |
| Fr16 | -59.900 | -0.47 | -4.33 |
| Fr17 | -60.479 | +0.11 | +0.31 |
| Fr18 | -60.464 | +0.09 | +0.30 |
| Fr19 | -60.519 | +0.15 | +0.40 |
| Fr20 | -59.902 | -0.47 | -4.30 |
| Hg1 | -100.380 | 0.00 | -0.24 |
| Hg2 | -100.377 | 0.00 | -0.26 |
| Hg3 | -100.379 | 0.00 | -0.26 |
| Hg4 | -100.381 | 0.00 | -0.20 |

The Madelung potentials are Ewald sums over point charges at the other nuclei. A higher one binds electrons more tightly, but it leaves out the atom's own charge and the shapes of its neighbours, so it need not follow small shifts. Their energy, E = ½ Σ qV, is -0.16 eV per atom with the Bader charges.

## Vibrations at the zone centre, in DFT: polymorph S188 of Fr5Hg

### The relaxed cell

Frequencies are curvatures of the energy at its minimum, and a low one moves a lot with a small error in the structure. So the cell and the atoms were relaxed again with the settings that give the forces: r²SCAN+rVV10 in our DFT code, with projector-augmented waves up to 500 eV and a mesh of 8×8×1 k-points through Γ. All the runs here are without spin polarisation or spin–orbit coupling, so what follows holds for the unpolarised crystal only. Our DFT code's steps follow, between which the energy can also shift slightly as the basis follows the cell. The aim was forces under 0.004 eV/Å and stresses under 0.01 GPa.

| Step | Energy above the lowest (meV/atom) | Largest force component (eV/Å) | Pressure (GPa) |
| --- | --- | --- | --- |
| 1 | 0.155 | 0.0047 | 0.010 |
| 2 | 0.144 | 0.0041 | 0.008 |
| 3 | 0.095 | 0.0059 | -0.005 |
| 4 | 0.082 | 0.0048 | -0.007 |
| 5 | 0.043 | 0.0018 | -0.006 |
| 6 | 0.028 | 0.0027 | -0.003 |
| 7 | 0.014 | 0.0017 | 0.001 |
| 8 | 0.011 | 0.0006 | 0.002 |
| 9 | 0.012 | 0.0009 | 0.002 |
| 10 | 0.000 | 0.0009 | 0.002 |

The volume went from 92.717 to 92.809 Å³ per atom. The total energy at rest is -14571.4704 eV per atom, which compares only with runs of the same build and settings. The space group is P1 and the point group 1. The primitive cell that it returned, averaged over that symmetry, has these vectors, as rows in Å. They fix the Cartesian axes x, y and z of every tensor below:

```
 5.3763  -0.0054  -0.0724
-2.6886   4.6608   0.0441
-2.4845  -1.9316  44.5017
```

| Atom | Fractional coordinates in the primitive cell |
| --- | --- |
| Hg1 | 0.20647 0.12669 0.54739 |
| Hg2 | 0.53915 0.79318 0.54739 |
| Fr1 | 0.91296 0.48070 0.60052 |
| Fr2 | 0.30708 0.67506 0.19734 |
| Fr3 | 0.04011 0.54438 0.79780 |
| Fr4 | 0.43831 0.74070 0.39741 |
| Fr5 | 0.17327 0.60888 0.99739 |
| Fr6 | 0.57357 0.30927 0.09746 |
| Fr7 | 0.64303 0.84554 0.69737 |
| Fr8 | 0.70599 0.37508 0.29700 |
| Fr9 | 0.43941 0.24380 0.89750 |
| Fr10 | 0.83260 0.43912 0.49427 |

On the 8×8×1 k-mesh, r²SCAN+rVV10 gives this structure no gap. The levels are filled as a metal's, with a Gaussian smearing of 0.1 eV, and the frequencies can depend on both that width and the mesh. The response to an electric field wasn't calculated, as that is done here only for gaps above 0.3 eV.

### Displaced cells and force constants

Each atom that symmetry doesn't relate to an earlier one was moved by 0.015 Å, in as many directions as its site's symmetry needs, and in both senses unless symmetry turns one into the other. That takes 72 cells, where there would be 72 without symmetry. Our DFT code returned these energies in eV (at zero smearing) and forces along x, y and z in eV/Å, with the shifts in Å:

```
at rest; energy -174857.644356
Hg1 -0.00038 0.00086 -0.00086
Hg2 0.00043 -0.00091 0.00084
Fr1 0.00006 -0.00021 0.00044
Fr2 0.00001 0.00010 -0.00001
Fr3 0.00015 0.00001 0.00007
Fr4 -0.00006 0.00012 -0.00016
Fr5 0.00002 0.00014 -0.00001
Fr6 -0.00011 -0.00012 -0.00001
Fr7 0.00015 0.00009 0.00016
Fr8 -0.00013 -0.00013 -0.00005
Fr9 -0.00006 -0.00012 0.00002
Fr10 -0.00008 0.00016 -0.00046

Hg1 moved by 0.01500 -0.00002 -0.00020; energy -174857.644179
Hg1 -0.02847 0.00129 -0.00043
Hg2 0.01874 -0.00151 0.00051
Fr1 0.00501 -0.00010 0.00053
Fr2 0.00002 0.00010 -0.00002
Fr3 0.00014 0.00001 0.00007
Fr4 -0.00009 0.00012 -0.00017
Fr5 0.00002 0.00014 -0.00001
Fr6 -0.00012 -0.00012 -0.00001
Fr7 0.00012 0.00009 0.00016
Fr8 -0.00014 -0.00013 -0.00005
Fr9 -0.00006 -0.00012 0.00002
Fr10 0.00484 0.00022 -0.00062

Hg1 moved by -0.01500 0.00002 0.00020; energy -174857.644114
Hg1 0.02769 0.00105 -0.00129
Hg2 -0.01785 -0.00119 0.00115
Fr1 -0.00490 -0.00019 0.00051
Fr2 0.00001 0.00010 -0.00001
Fr3 0.00015 0.00001 0.00007
Fr4 -0.00002 0.00012 -0.00015
Fr5 0.00001 0.00014 0.00000
Fr6 -0.00011 -0.00012 -0.00001
Fr7 0.00019 0.00009 0.00016
Fr8 -0.00012 -0.00013 -0.00006
Fr9 -0.00006 -0.00012 0.00001
Fr10 -0.00501 0.00023 -0.00043

Hg1 moved by -0.00749 0.01299 0.00012; energy -174857.644158
Hg1 0.01346 -0.02372 -0.00105
Hg2 -0.00845 0.01532 0.00101
Fr1 -0.00243 0.00398 0.00054
Fr2 0.00001 0.00010 -0.00001
Fr3 0.00015 0.00001 0.00008
Fr4 -0.00004 0.00008 -0.00016
Fr5 0.00002 0.00014 0.00000
Fr6 -0.00011 -0.00012 -0.00001
Fr7 0.00017 0.00006 0.00016
Fr8 -0.00013 -0.00014 -0.00006
Fr9 -0.00006 -0.00012 0.00002
Fr10 -0.00260 0.00440 -0.00049

Hg1 moved by 0.00749 -0.01299 -0.00012; energy -174857.644133
Hg1 -0.01476 0.02513 -0.00063
Hg2 0.01009 -0.01669 0.00069
Fr1 0.00243 -0.00447 0.00049
Fr2 0.00002 0.00009 -0.00001
Fr3 0.00015 0.00001 0.00007
Fr4 -0.00008 0.00015 -0.00016
Fr5 0.00002 0.00014 0.00000
Fr6 -0.00011 -0.00012 -0.00001
Fr7 0.00013 0.00013 0.00016
Fr8 -0.00014 -0.00012 -0.00005
Fr9 -0.00006 -0.00011 0.00002
Fr10 0.00232 -0.00415 -0.00058

Hg1 moved by -0.00084 -0.00065 0.01496; energy -174857.644183
Hg1 0.00135 0.00209 -0.01966
Hg2 -0.00083 -0.00172 0.00714
Fr1 -0.00016 -0.00042 0.00714
Fr2 0.00002 0.00010 0.00000
Fr3 0.00015 0.00001 0.00010
Fr4 -0.00006 0.00012 -0.00052
Fr5 0.00002 0.00014 -0.00001
Fr6 -0.00011 -0.00012 -0.00001
Fr7 0.00015 0.00009 -0.00022
Fr8 -0.00013 -0.00013 -0.00003
Fr9 -0.00006 -0.00012 0.00004
Fr10 -0.00032 -0.00004 0.00607

Hg1 moved by 0.00084 0.00065 -0.01496; energy -174857.644245
Hg1 -0.00210 -0.00037 0.01795
Hg2 0.00168 -0.00009 -0.00546
Fr1 0.00026 -0.00001 -0.00610
Fr2 0.00001 0.00009 -0.00003
Fr3 0.00015 0.00001 0.00004
Fr4 -0.00005 0.00011 0.00021
Fr5 0.00002 0.00014 0.00001
Fr6 -0.00011 -0.00012 0.00000
Fr7 0.00016 0.00009 0.00053
Fr8 -0.00013 -0.00013 -0.00008
Fr9 -0.00006 -0.00011 0.00000
Fr10 0.00018 0.00038 -0.00714

Hg2 moved by 0.01500 -0.00002 -0.00020; energy -174857.644116
Hg1 0.01790 0.00114 -0.00119
Hg2 -0.02776 -0.00109 0.00126
Fr1 0.00496 -0.00028 0.00041
Fr2 0.00001 0.00010 -0.00001
Fr3 0.00015 0.00001 0.00007
Fr4 -0.00002 0.00012 -0.00015
Fr5 0.00001 0.00014 0.00000
Fr6 -0.00011 -0.00012 -0.00001
Fr7 0.00018 0.00009 0.00016
Fr8 -0.00012 -0.00013 -0.00006
Fr9 -0.00006 -0.00012 0.00001
Fr10 0.00485 0.00014 -0.00052

Hg2 moved by -0.01500 0.00002 0.00020; energy -174857.644175
Hg1 -0.01868 0.00147 -0.00051
Hg2 0.02865 -0.00134 0.00043
Fr1 -0.00484 -0.00027 0.00061
Fr2 0.00002 0.00010 -0.00001
Fr3 0.00015 0.00001 0.00007
Fr4 -0.00009 0.00012 -0.00017
Fr5 0.00002 0.00014 0.00000
Fr6 -0.00012 -0.00012 0.00000
Fr7 0.00012 0.00009 0.00016
Fr8 -0.00014 -0.00013 -0.00005
Fr9 -0.00006 -0.00012 0.00003
Fr10 -0.00502 0.00005 -0.00053

Hg2 moved by -0.00749 0.01299 0.00012; energy -174857.644131
Hg1 -0.01003 0.01664 -0.00069
Hg2 0.01488 -0.02529 0.00062
Fr1 -0.00234 0.00408 0.00056
Fr2 0.00002 0.00009 -0.00001
Fr3 0.00015 0.00001 0.00007
Fr4 -0.00007 0.00015 -0.00016
Fr5 0.00002 0.00014 0.00000
Fr6 -0.00011 -0.00012 -0.00001
Fr7 0.00014 0.00012 0.00016
Fr8 -0.00014 -0.00012 -0.00006
Fr9 -0.00006 -0.00011 0.00002
Fr10 -0.00245 0.00441 -0.00051

Hg2 moved by 0.00749 -0.01299 -0.00012; energy -174857.644158
Hg1 0.00850 -0.01537 -0.00099
Hg2 -0.01347 0.02379 0.00108
Fr1 0.00257 -0.00443 0.00047
Fr2 0.00001 0.00010 -0.00001
Fr3 0.00015 0.00001 0.00007
Fr4 -0.00004 0.00009 -0.00016
Fr5 0.00002 0.00014 0.00000
Fr6 -0.00011 -0.00012 -0.00001
Fr7 0.00017 0.00007 0.00016
Fr8 -0.00013 -0.00014 -0.00005
Fr9 -0.00006 -0.00012 0.00002
Fr10 0.00240 -0.00402 -0.00056

Hg2 moved by -0.00084 -0.00065 0.01496; energy -174857.644242
Hg1 -0.00163 0.00005 0.00543
Hg2 0.00217 0.00033 -0.01789
Fr1 -0.00020 -0.00043 0.00712
Fr2 0.00001 0.00009 0.00001
Fr3 0.00015 0.00001 0.00007
Fr4 -0.00006 0.00012 -0.00056
Fr5 0.00002 0.00014 0.00000
Fr6 -0.00011 -0.00012 -0.00001
Fr7 0.00014 0.00009 -0.00024
Fr8 -0.00013 -0.00013 -0.00005
Fr9 -0.00006 -0.00011 0.00003
Fr10 -0.00030 -0.00005 0.00609

Hg2 moved by 0.00084 0.00065 -0.01496; energy -174857.644188
Hg1 0.00088 0.00168 -0.00712
Hg2 -0.00131 -0.00214 0.01960
Fr1 0.00030 0.00000 -0.00609
Fr2 0.00002 0.00010 -0.00003
Fr3 0.00015 0.00001 0.00007
Fr4 -0.00005 0.00012 0.00024
Fr5 0.00002 0.00014 0.00000
Fr6 -0.00011 -0.00012 0.00000
Fr7 0.00016 0.00009 0.00055
Fr8 -0.00013 -0.00013 -0.00006
Fr9 -0.00006 -0.00012 0.00000
Fr10 0.00015 0.00038 -0.00715

Fr1 moved by 0.01500 -0.00002 -0.00020; energy -174857.644264
Hg1 0.00458 0.00085 -0.00094
Hg2 0.00533 -0.00085 0.00072
Fr1 -0.00949 -0.00026 0.00062
Fr2 0.00001 0.00010 -0.00001
Fr3 0.00015 0.00001 0.00007
Fr4 -0.00005 0.00012 -0.00016
Fr5 0.00002 0.00014 0.00000
Fr6 -0.00011 -0.00012 -0.00001
Fr7 0.00044 0.00011 0.00018
Fr8 -0.00013 -0.00013 -0.00006
Fr9 -0.00006 -0.00012 0.00002
Fr10 -0.00068 0.00015 -0.00042

Fr1 moved by -0.01500 0.00002 0.00020; energy -174857.644304
Hg1 -0.00533 0.00075 -0.00089
Hg2 -0.00447 -0.00084 0.00085
Fr1 0.00961 -0.00017 0.00054
Fr2 0.00001 0.00009 -0.00001
Fr3 0.00015 0.00001 0.00007
Fr4 -0.00007 0.00012 -0.00016
Fr5 0.00002 0.00014 0.00000
Fr6 -0.00011 -0.00012 0.00000
Fr7 -0.00013 0.00008 0.00014
Fr8 -0.00013 -0.00013 -0.00005
Fr9 -0.00006 -0.00012 0.00002
Fr10 0.00052 0.00017 -0.00047

Fr1 moved by -0.00749 0.01299 0.00012; energy -174857.644281
Hg1 -0.00276 0.00512 -0.00091
Hg2 -0.00207 0.00332 0.00080
Fr1 0.00478 -0.00841 0.00050
Fr2 0.00001 0.00009 -0.00001
Fr3 0.00015 0.00001 0.00007
Fr4 -0.00006 0.00012 -0.00016
Fr5 0.00002 0.00014 0.00000
Fr6 -0.00011 -0.00012 -0.00001
Fr7 0.00002 0.00031 0.00017
Fr8 -0.00013 -0.00013 -0.00005
Fr9 -0.00006 -0.00012 0.00002
Fr10 0.00021 -0.00034 -0.00045

Fr1 moved by 0.00749 -0.01299 -0.00012; energy -174857.644288
Hg1 0.00210 -0.00333 -0.00094
Hg2 0.00283 -0.00519 0.00074
Fr1 -0.00466 0.00800 0.00066
Fr2 0.00001 0.00010 -0.00001
Fr3 0.00015 0.00001 0.00007
Fr4 -0.00005 0.00011 -0.00016
Fr5 0.00002 0.00014 0.00000
Fr6 -0.00011 -0.00012 0.00000
Fr7 0.00028 -0.00013 0.00015
Fr8 -0.00013 -0.00013 -0.00005
Fr9 -0.00006 -0.00012 0.00002
Fr10 -0.00037 0.00067 -0.00045

Fr1 moved by -0.00084 -0.00065 0.01496; energy -174857.644253
Hg1 -0.00055 0.00068 0.00575
Hg2 0.00016 -0.00113 0.00742
Fr1 0.00035 0.00016 -0.01923
Fr2 0.00001 0.00010 -0.00003
Fr3 0.00014 0.00001 -0.00014
Fr4 -0.00006 0.00012 -0.00018
Fr5 0.00002 0.00014 0.00002
Fr6 -0.00011 -0.00012 -0.00001
Fr7 0.00020 0.00009 0.00307
Fr8 -0.00013 -0.00013 -0.00003
Fr9 -0.00006 -0.00012 -0.00001
Fr10 0.00003 0.00019 0.00343

Fr1 moved by 0.00084 0.00065 -0.01496; energy -174857.644162
Hg1 -0.00019 0.00106 -0.00754
Hg2 0.00073 -0.00067 -0.00582
Fr1 -0.00027 -0.00060 0.02040
Fr2 0.00001 0.00009 0.00001
Fr3 0.00015 0.00001 0.00028
Fr4 -0.00006 0.00012 -0.00015
Fr5 0.00002 0.00014 -0.00003
Fr6 -0.00011 -0.00012 -0.00001
Fr7 0.00011 0.00009 -0.00269
Fr8 -0.00013 -0.00013 -0.00008
Fr9 -0.00006 -0.00012 0.00005
Fr10 -0.00020 0.00013 -0.00441

Fr2 moved by 0.01500 -0.00002 -0.00020; energy -174857.644351
Hg1 -0.00037 0.00086 -0.00084
Hg2 0.00043 -0.00091 0.00085
Fr1 0.00006 -0.00021 0.00044
Fr2 -0.00046 0.00010 -0.00003
Fr3 0.00015 0.00001 0.00007
Fr4 -0.00005 0.00012 -0.00016
Fr5 0.00001 0.00014 0.00000
Fr6 0.00014 -0.00011 0.00000
Fr7 0.00015 0.00009 0.00015
Fr8 0.00010 -0.00014 -0.00004
Fr9 -0.00006 -0.00012 0.00002
Fr10 -0.00008 0.00016 -0.00046

Fr2 moved by -0.01500 0.00002 0.00020; energy -174857.644354
Hg1 -0.00038 0.00086 -0.00084
Hg2 0.00043 -0.00091 0.00087
Fr1 0.00006 -0.00021 0.00043
Fr2 0.00049 0.00010 0.00001
Fr3 0.00015 0.00001 0.00007
Fr4 -0.00006 0.00012 -0.00016
Fr5 0.00002 0.00014 0.00000
Fr6 -0.00036 -0.00013 -0.00002
Fr7 0.00015 0.00009 0.00016
Fr8 -0.00036 -0.00011 -0.00006
Fr9 -0.00006 -0.00012 0.00002
Fr10 -0.00008 0.00016 -0.00046

Fr2 moved by -0.00749 0.01299 0.00012; energy -174857.644354
Hg1 -0.00038 0.00086 -0.00086
Hg2 0.00043 -0.00091 0.00084
Fr1 0.00006 -0.00021 0.00044
Fr2 0.00025 -0.00032 -0.00002
Fr3 0.00015 0.00001 0.00007
Fr4 -0.00006 0.00012 -0.00016
Fr5 0.00002 0.00014 0.00000
Fr6 -0.00022 0.00007 0.00000
Fr7 0.00015 0.00009 0.00016
Fr8 -0.00026 0.00010 -0.00005
Fr9 -0.00006 -0.00012 0.00002
Fr10 -0.00008 0.00016 -0.00045

Fr2 moved by 0.00749 -0.01299 -0.00012; energy -174857.644352
Hg1 -0.00037 0.00086 -0.00083
Hg2 0.00043 -0.00090 0.00087
Fr1 0.00006 -0.00021 0.00043
Fr2 -0.00023 0.00050 0.00000
Fr3 0.00015 0.00001 0.00007
Fr4 -0.00006 0.00011 -0.00016
Fr5 0.00002 0.00014 0.00000
Fr6 0.00000 -0.00031 -0.00001
Fr7 0.00015 0.00009 0.00016
Fr8 0.00000 -0.00035 -0.00005
Fr9 -0.00006 -0.00012 0.00002
Fr10 -0.00008 0.00016 -0.00046

Fr2 moved by -0.00084 -0.00065 0.01496; energy -174857.644331
Hg1 -0.00038 0.00086 -0.00080
Hg2 0.00044 -0.00090 0.00090
Fr1 0.00006 -0.00021 0.00042
Fr2 -0.00005 0.00010 -0.00501
Fr3 0.00015 0.00001 0.00007
Fr4 -0.00006 0.00012 -0.00043
Fr5 0.00001 0.00014 -0.00027
Fr6 -0.00008 -0.00012 0.00272
Fr7 0.00015 0.00009 0.00015
Fr8 -0.00009 -0.00013 0.00276
Fr9 -0.00006 -0.00012 0.00004
Fr10 -0.00008 0.00016 -0.00048

Fr2 moved by 0.00084 0.00065 -0.01496; energy -174857.644307
Hg1 -0.00037 0.00086 -0.00086
Hg2 0.00043 -0.00091 0.00084
Fr1 0.00006 -0.00021 0.00046
Fr2 0.00008 0.00009 0.00499
Fr3 0.00015 0.00001 0.00007
Fr4 -0.00005 0.00012 0.00011
Fr5 0.00002 0.00014 0.00027
Fr6 -0.00015 -0.00012 -0.00278
Fr7 0.00015 0.00009 0.00016
Fr8 -0.00017 -0.00012 -0.00282
Fr9 -0.00006 -0.00012 0.00000
Fr10 -0.00008 0.00016 -0.00043

Fr3 moved by 0.01500 -0.00002 -0.00020; energy -174857.644353
Hg1 -0.00038 0.00086 -0.00085
Hg2 0.00043 -0.00091 0.00085
Fr1 0.00006 -0.00021 0.00044
Fr2 0.00002 0.00010 -0.00001
Fr3 -0.00034 0.00004 0.00005
Fr4 -0.00006 0.00012 -0.00016
Fr5 0.00002 0.00014 0.00000
Fr6 -0.00011 -0.00012 -0.00001
Fr7 0.00040 0.00008 0.00016
Fr8 -0.00013 -0.00013 -0.00006
Fr9 0.00017 -0.00013 0.00003
Fr10 -0.00008 0.00016 -0.00045

Fr3 moved by -0.01500 0.00002 0.00020; energy -174857.644351
Hg1 -0.00037 0.00086 -0.00085
Hg2 0.00043 -0.00091 0.00084
Fr1 0.00006 -0.00021 0.00044
Fr2 0.00001 0.00010 -0.00001
Fr3 0.00064 -0.00002 0.00010
Fr4 -0.00006 0.00012 -0.00016
Fr5 0.00002 0.00014 0.00000
Fr6 -0.00012 -0.00012 -0.00001
Fr7 -0.00010 0.00011 0.00014
Fr8 -0.00013 -0.00013 -0.00006
Fr9 -0.00029 -0.00010 0.00001
Fr10 -0.00008 0.00016 -0.00045

Fr3 moved by -0.00749 0.01299 0.00012; energy -174857.644351
Hg1 -0.00037 0.00086 -0.00084
Hg2 0.00043 -0.00091 0.00086
Fr1 0.00006 -0.00021 0.00044
Fr2 0.00001 0.00010 -0.00001
Fr3 0.00042 -0.00047 0.00006
Fr4 -0.00006 0.00012 -0.00016
Fr5 0.00002 0.00014 0.00000
Fr6 -0.00011 -0.00012 0.00000
Fr7 0.00001 0.00034 0.00016
Fr8 -0.00013 -0.00013 -0.00005
Fr9 -0.00019 0.00011 0.00003
Fr10 -0.00008 0.00016 -0.00046

Fr3 moved by 0.00749 -0.01299 -0.00012; energy -174857.644353
Hg1 -0.00038 0.00087 -0.00084
Hg2 0.00043 -0.00091 0.00086
Fr1 0.00006 -0.00021 0.00043
Fr2 0.00002 0.00009 -0.00001
Fr3 -0.00012 0.00049 0.00008
Fr4 -0.00006 0.00012 -0.00015
Fr5 0.00002 0.00014 0.00000
Fr6 -0.00011 -0.00012 0.00000
Fr7 0.00029 -0.00016 0.00014
Fr8 -0.00013 -0.00013 -0.00005
Fr9 0.00007 -0.00034 0.00001
Fr10 -0.00008 0.00016 -0.00045

Fr3 moved by -0.00084 -0.00065 0.01496; energy -174857.644352
Hg1 -0.00038 0.00086 -0.00082
Hg2 0.00043 -0.00090 0.00086
Fr1 0.00005 -0.00021 0.00023
Fr2 0.00001 0.00010 -0.00001
Fr3 0.00008 0.00002 -0.00490
Fr4 -0.00006 0.00012 -0.00019
Fr5 0.00001 0.00014 -0.00027
Fr6 -0.00011 -0.00012 0.00001
Fr7 0.00019 0.00009 0.00275
Fr8 -0.00013 -0.00013 -0.00005
Fr9 -0.00002 -0.00012 0.00283
Fr10 -0.00008 0.00016 -0.00043

Fr3 moved by 0.00084 0.00065 -0.01496; energy -174857.644286
Hg1 -0.00037 0.00086 -0.00086
Hg2 0.00043 -0.00091 0.00085
Fr1 0.00006 -0.00021 0.00064
Fr2 0.00001 0.00010 -0.00001
Fr3 0.00021 0.00001 0.00503
Fr4 -0.00006 0.00012 -0.00013
Fr5 0.00002 0.00014 0.00027
Fr6 -0.00011 -0.00012 -0.00002
Fr7 0.00012 0.00010 -0.00248
Fr8 -0.00013 -0.00013 -0.00005
Fr9 -0.00009 -0.00011 -0.00275
Fr10 -0.00008 0.00016 -0.00048

Fr4 moved by 0.01500 -0.00002 -0.00020; energy -174857.644350
Hg1 -0.00041 0.00086 -0.00085
Hg2 0.00046 -0.00091 0.00084
Fr1 0.00007 -0.00021 0.00044
Fr2 0.00002 0.00010 0.00000
Fr3 0.00015 0.00001 0.00008
Fr4 -0.00059 0.00013 -0.00020
Fr5 0.00002 0.00014 -0.00001
Fr6 -0.00011 -0.00012 -0.00002
Fr7 0.00015 0.00009 0.00015
Fr8 0.00013 -0.00012 -0.00003
Fr9 -0.00006 -0.00012 0.00002
Fr10 0.00018 0.00014 -0.00044

Fr4 moved by -0.01500 0.00002 0.00020; energy -174857.644354
Hg1 -0.00034 0.00086 -0.00084
Hg2 0.00040 -0.00091 0.00086
Fr1 0.00005 -0.00021 0.00044
Fr2 0.00001 0.00010 -0.00001
Fr3 0.00015 0.00001 0.00008
Fr4 0.00047 0.00011 -0.00013
Fr5 0.00002 0.00014 0.00000
Fr6 -0.00011 -0.00012 -0.00001
Fr7 0.00015 0.00009 0.00016
Fr8 -0.00039 -0.00014 -0.00007
Fr9 -0.00006 -0.00012 0.00002
Fr10 -0.00034 0.00018 -0.00047

Fr4 moved by -0.00749 0.01299 0.00012; energy -174857.644354
Hg1 -0.00036 0.00083 -0.00085
Hg2 0.00041 -0.00088 0.00084
Fr1 0.00005 -0.00020 0.00044
Fr2 0.00001 0.00010 -0.00001
Fr3 0.00015 0.00001 0.00007
Fr4 0.00021 -0.00035 -0.00017
Fr5 0.00002 0.00014 0.00000
Fr6 -0.00011 -0.00012 -0.00001
Fr7 0.00015 0.00010 0.00016
Fr8 -0.00025 0.00007 -0.00005
Fr9 -0.00006 -0.00012 0.00002
Fr10 -0.00023 0.00042 -0.00045

Fr4 moved by 0.00749 -0.01299 -0.00012; energy -174857.644350
Hg1 -0.00040 0.00090 -0.00086
Hg2 0.00045 -0.00094 0.00084
Fr1 0.00006 -0.00022 0.00044
Fr2 0.00002 0.00009 -0.00001
Fr3 0.00015 0.00001 0.00007
Fr4 -0.00033 0.00057 -0.00015
Fr5 0.00002 0.00014 0.00000
Fr6 -0.00011 -0.00012 -0.00001
Fr7 0.00015 0.00009 0.00016
Fr8 -0.00001 -0.00032 -0.00006
Fr9 -0.00006 -0.00012 0.00002
Fr10 0.00007 -0.00009 -0.00045

Fr4 moved by -0.00084 -0.00065 0.01496; energy -174857.644322
Hg1 -0.00039 0.00086 -0.00122
Hg2 0.00043 -0.00090 0.00045
Fr1 0.00006 -0.00021 0.00042
Fr2 0.00001 0.00010 -0.00028
Fr3 0.00015 0.00001 0.00004
Fr4 -0.00012 0.00012 -0.00466
Fr5 0.00002 0.00014 0.00000
Fr6 -0.00011 -0.00012 0.00002
Fr7 0.00015 0.00009 0.00020
Fr8 -0.00010 -0.00013 0.00254
Fr9 -0.00006 -0.00012 0.00002
Fr10 -0.00004 0.00016 0.00246

Fr4 moved by 0.00084 0.00065 -0.01496; energy -174857.644323
Hg1 -0.00036 0.00087 -0.00049
Hg2 0.00043 -0.00091 0.00124
Fr1 0.00006 -0.00021 0.00045
Fr2 0.00002 0.00010 0.00026
Fr3 0.00015 0.00001 0.00009
Fr4 0.00001 0.00011 0.00435
Fr5 0.00002 0.00014 -0.00001
Fr6 -0.00011 -0.00012 -0.00003
Fr7 0.00015 0.00009 0.00011
Fr8 -0.00017 -0.00013 -0.00269
Fr9 -0.00006 -0.00012 0.00001
Fr10 -0.00013 0.00016 -0.00331

Fr5 moved by 0.01500 -0.00002 -0.00020; energy -174857.644350
Hg1 -0.00037 0.00086 -0.00085
Hg2 0.00043 -0.00091 0.00084
Fr1 0.00006 -0.00021 0.00044
Fr2 0.00001 0.00009 -0.00001
Fr3 0.00015 0.00001 0.00007
Fr4 -0.00006 0.00012 -0.00016
Fr5 -0.00046 0.00015 -0.00002
Fr6 0.00011 -0.00014 0.00001
Fr7 0.00015 0.00009 0.00016
Fr8 -0.00013 -0.00013 -0.00005
Fr9 0.00019 -0.00011 0.00003
Fr10 -0.00008 0.00016 -0.00046

Fr5 moved by -0.01500 0.00002 0.00020; energy -174857.644355
Hg1 -0.00038 0.00086 -0.00086
Hg2 0.00044 -0.00091 0.00085
Fr1 0.00006 -0.00021 0.00043
Fr2 0.00002 0.00010 -0.00001
Fr3 0.00015 0.00001 0.00007
Fr4 -0.00006 0.00012 -0.00015
Fr5 0.00049 0.00014 0.00002
Fr6 -0.00034 -0.00011 -0.00001
Fr7 0.00016 0.00009 0.00016
Fr8 -0.00013 -0.00013 -0.00006
Fr9 -0.00031 -0.00013 0.00000
Fr10 -0.00008 0.00016 -0.00045

Fr5 moved by -0.00749 0.01299 0.00012; energy -174857.644354
Hg1 -0.00038 0.00087 -0.00085
Hg2 0.00043 -0.00091 0.00085
Fr1 0.00006 -0.00021 0.00044
Fr2 0.00002 0.00009 -0.00001
Fr3 0.00015 0.00001 0.00007
Fr4 -0.00006 0.00012 -0.00016
Fr5 0.00025 -0.00027 -0.00001
Fr6 -0.00023 0.00010 0.00000
Fr7 0.00015 0.00009 0.00016
Fr8 -0.00013 -0.00013 -0.00005
Fr9 -0.00018 0.00008 0.00002
Fr10 -0.00008 0.00016 -0.00045

Fr5 moved by 0.00749 -0.01299 -0.00012; energy -174857.644351
Hg1 -0.00037 0.00086 -0.00084
Hg2 0.00043 -0.00090 0.00085
Fr1 0.00006 -0.00021 0.00044
Fr2 0.00001 0.00010 -0.00001
Fr3 0.00015 0.00001 0.00007
Fr4 -0.00006 0.00011 -0.00016
Fr5 -0.00022 0.00054 0.00001
Fr6 0.00001 -0.00034 -0.00001
Fr7 0.00015 0.00010 0.00016
Fr8 -0.00013 -0.00013 -0.00005
Fr9 0.00006 -0.00031 0.00001
Fr10 -0.00008 0.00016 -0.00045

Fr5 moved by -0.00084 -0.00065 0.01496; energy -174857.644301
Hg1 -0.00038 0.00086 -0.00084
Hg2 0.00043 -0.00090 0.00086
Fr1 0.00006 -0.00021 0.00046
Fr2 0.00001 0.00010 -0.00028
Fr3 0.00014 0.00001 -0.00020
Fr4 -0.00006 0.00012 -0.00015
Fr5 -0.00004 0.00015 -0.00496
Fr6 -0.00008 -0.00012 0.00272
Fr7 0.00015 0.00009 0.00018
Fr8 -0.00013 -0.00013 -0.00004
Fr9 -0.00003 -0.00012 0.00274
Fr10 -0.00008 0.00016 -0.00045

Fr5 moved by 0.00084 0.00065 -0.01496; energy -174857.644337
Hg1 -0.00037 0.00086 -0.00083
Hg2 0.00043 -0.00091 0.00086
Fr1 0.00006 -0.00021 0.00041
Fr2 0.00002 0.00010 0.00026
Fr3 0.00015 0.00001 0.00035
Fr4 -0.00006 0.00012 -0.00017
Fr5 0.00008 0.00014 0.00496
Fr6 -0.00015 -0.00012 -0.00269
Fr7 0.00015 0.00009 0.00014
Fr8 -0.00013 -0.00013 -0.00007
Fr9 -0.00009 -0.00012 -0.00275
Fr10 -0.00008 0.00016 -0.00045

Fr6 moved by 0.01500 -0.00002 -0.00020; energy -174857.644353
Hg1 -0.00038 0.00086 -0.00086
Hg2 0.00044 -0.00091 0.00085
Fr1 0.00006 -0.00021 0.00044
Fr2 0.00026 0.00011 0.00001
Fr3 0.00015 0.00001 0.00007
Fr4 -0.00005 0.00012 -0.00016
Fr5 0.00024 0.00013 0.00000
Fr6 -0.00058 -0.00012 -0.00003
Fr7 0.00015 0.00009 0.00016
Fr8 -0.00014 -0.00013 -0.00005
Fr9 -0.00007 -0.00012 0.00001
Fr10 -0.00008 0.00016 -0.00045

Fr6 moved by -0.01500 0.00002 0.00020; energy -174857.644353
Hg1 -0.00037 0.00086 -0.00084
Hg2 0.00043 -0.00091 0.00085
Fr1 0.00006 -0.00021 0.00044
Fr2 -0.00023 0.00009 -0.00002
Fr3 0.00014 0.00001 0.00007
Fr4 -0.00006 0.00012 -0.00016
Fr5 -0.00021 0.00016 -0.00001
Fr6 0.00036 -0.00013 0.00002
Fr7 0.00015 0.00009 0.00016
Fr8 -0.00013 -0.00013 -0.00006
Fr9 -0.00005 -0.00012 0.00002
Fr10 -0.00008 0.00016 -0.00045

Fr6 moved by -0.00749 0.01299 0.00012; energy -174857.644352
Hg1 -0.00037 0.00086 -0.00086
Hg2 0.00043 -0.00090 0.00084
Fr1 0.00006 -0.00021 0.00044
Fr2 -0.00010 0.00028 0.00000
Fr3 0.00014 0.00002 0.00007
Fr4 -0.00006 0.00012 -0.00016
Fr5 -0.00011 0.00036 0.00000
Fr6 0.00013 -0.00052 -0.00002
Fr7 0.00015 0.00009 0.00016
Fr8 -0.00013 -0.00013 -0.00005
Fr9 -0.00006 -0.00012 0.00002
Fr10 -0.00008 0.00016 -0.00045

Fr6 moved by 0.00749 -0.01299 -0.00012; energy -174857.644354
Hg1 -0.00038 0.00087 -0.00086
Hg2 0.00043 -0.00091 0.00084
Fr1 0.00006 -0.00021 0.00044
Fr2 0.00013 -0.00010 -0.00001
Fr3 0.00015 0.00001 0.00007
Fr4 -0.00006 0.00011 -0.00016
Fr5 0.00014 -0.00008 -0.00001
Fr6 -0.00034 0.00029 0.00000
Fr7 0.00015 0.00010 0.00016
Fr8 -0.00013 -0.00012 -0.00005
Fr9 -0.00006 -0.00011 0.00002
Fr10 -0.00008 0.00016 -0.00045

Fr6 moved by -0.00084 -0.00065 0.01496; energy -174857.644335
Hg1 -0.00037 0.00086 -0.00085
Hg2 0.00043 -0.00091 0.00084
Fr1 0.00006 -0.00021 0.00044
Fr2 0.00005 0.00009 0.00276
Fr3 0.00015 0.00001 0.00009
Fr4 -0.00006 0.00012 -0.00014
Fr5 0.00005 0.00014 0.00268
Fr6 -0.00017 -0.00011 -0.00496
Fr7 0.00015 0.00009 0.00016
Fr8 -0.00014 -0.00013 -0.00033
Fr9 -0.00006 -0.00012 -0.00025
Fr10 -0.00008 0.00016 -0.00043

Fr6 moved by 0.00084 0.00065 -0.01496; energy -174857.644304
Hg1 -0.00038 0.00086 -0.00084
Hg2 0.00043 -0.00091 0.00087
Fr1 0.00006 -0.00021 0.00043
Fr2 -0.00002 0.00010 -0.00273
Fr3 0.00015 0.00001 0.00005
Fr4 -0.00006 0.00012 -0.00018
Fr5 -0.00002 0.00014 -0.00273
Fr6 -0.00005 -0.00013 0.00495
Fr7 0.00015 0.00009 0.00016
Fr8 -0.00013 -0.00013 0.00022
Fr9 -0.00006 -0.00012 0.00029
Fr10 -0.00008 0.00016 -0.00048

Fr7 moved by 0.01500 -0.00002 -0.00020; energy -174857.644354
Hg1 -0.00041 0.00086 -0.00083
Hg2 0.00046 -0.00091 0.00087
Fr1 0.00034 -0.00020 0.00045
Fr2 0.00001 0.00009 -0.00001
Fr3 0.00040 -0.00001 0.00009
Fr4 -0.00005 0.00012 -0.00016
Fr5 0.00001 0.00014 0.00000
Fr6 -0.00011 -0.00012 0.00000
Fr7 -0.00038 0.00010 0.00012
Fr8 -0.00013 -0.00013 -0.00005
Fr9 -0.00006 -0.00012 0.00002
Fr10 -0.00007 0.00016 -0.00046

Fr7 moved by -0.01500 0.00002 0.00020; energy -174857.644351
Hg1 -0.00034 0.00086 -0.00085
Hg2 0.00040 -0.00091 0.00085
Fr1 -0.00023 -0.00023 0.00041
Fr2 0.00001 0.00010 -0.00001
Fr3 -0.00010 0.00003 0.00006
Fr4 -0.00006 0.00012 -0.00016
Fr5 0.00002 0.00014 0.00000
Fr6 -0.00011 -0.00012 -0.00001
Fr7 0.00069 0.00009 0.00019
Fr8 -0.00013 -0.00013 -0.00006
Fr9 -0.00006 -0.00012 0.00002
Fr10 -0.00009 0.00016 -0.00045

Fr7 moved by -0.00749 0.01299 0.00012; energy -174857.644352
Hg1 -0.00036 0.00083 -0.00085
Hg2 0.00042 -0.00088 0.00085
Fr1 -0.00007 0.00001 0.00044
Fr2 0.00001 0.00010 -0.00001
Fr3 0.00001 0.00026 0.00008
Fr4 -0.00006 0.00012 -0.00016
Fr5 0.00002 0.00014 0.00000
Fr6 -0.00011 -0.00012 0.00000
Fr7 0.00042 -0.00038 0.00014
Fr8 -0.00013 -0.00013 -0.00005
Fr9 -0.00006 -0.00012 0.00002
Fr10 -0.00009 0.00017 -0.00046

Fr7 moved by 0.00749 -0.01299 -0.00012; energy -174857.644352
Hg1 -0.00039 0.00089 -0.00086
Hg2 0.00044 -0.00093 0.00083
Fr1 0.00019 -0.00043 0.00043
Fr2 0.00001 0.00009 -0.00001
Fr3 0.00029 -0.00024 0.00007
Fr4 -0.00005 0.00011 -0.00016
Fr5 0.00002 0.00014 0.00000
Fr6 -0.00011 -0.00012 -0.00001
Fr7 -0.00012 0.00056 0.00017
Fr8 -0.00013 -0.00013 -0.00005
Fr9 -0.00006 -0.00012 0.00002
Fr10 -0.00008 0.00015 -0.00046

Fr7 moved by -0.00084 -0.00065 0.01496; energy -174857.644327
Hg1 -0.00038 0.00086 -0.00124
Hg2 0.00042 -0.00091 0.00044
Fr1 0.00010 -0.00021 0.00329
Fr2 0.00001 0.00009 -0.00001
Fr3 0.00018 0.00001 0.00270
Fr4 -0.00006 0.00012 -0.00012
Fr5 0.00002 0.00014 0.00002
Fr6 -0.00011 -0.00012 0.00000
Fr7 0.00009 0.00009 -0.00435
Fr8 -0.00013 -0.00013 -0.00008
Fr9 -0.00006 -0.00012 -0.00024
Fr10 -0.00008 0.00016 -0.00047

Fr7 moved by 0.00084 0.00065 -0.01496; energy -174857.644318
Hg1 -0.00037 0.00086 -0.00049
Hg2 0.00044 -0.00091 0.00123
Fr1 0.00001 -0.00021 -0.00247
Fr2 0.00002 0.00010 -0.00002
Fr3 0.00011 0.00001 -0.00251
Fr4 -0.00006 0.00012 -0.00020
Fr5 0.00002 0.00014 -0.00003
Fr6 -0.00011 -0.00012 -0.00001
Fr7 0.00021 0.00009 0.00466
Fr8 -0.00013 -0.00013 -0.00003
Fr9 -0.00006 -0.00012 0.00028
Fr10 -0.00008 0.00016 -0.00044

Fr8 moved by 0.01500 -0.00002 -0.00020; energy -174857.644353
Hg1 -0.00039 0.00086 -0.00085
Hg2 0.00044 -0.00091 0.00085
Fr1 0.00006 -0.00021 0.00044
Fr2 0.00024 0.00008 0.00000
Fr3 0.00015 0.00001 0.00007
Fr4 0.00020 0.00013 -0.00014
Fr5 0.00002 0.00014 0.00000
Fr6 -0.00012 -0.00012 -0.00001
Fr7 0.00015 0.00009 0.00016
Fr8 -0.00061 -0.00013 -0.00008
Fr9 -0.00006 -0.00012 0.00002
Fr10 -0.00008 0.00016 -0.00045

Fr8 moved by -0.01500 0.00002 0.00020; energy -174857.644353
Hg1 -0.00036 0.00086 -0.00084
Hg2 0.00042 -0.00091 0.00085
Fr1 0.00006 -0.00021 0.00044
Fr2 -0.00021 0.00011 -0.00002
Fr3 0.00015 0.00001 0.00007
Fr4 -0.00032 0.00010 -0.00017
Fr5 0.00002 0.00014 0.00000
Fr6 -0.00011 -0.00012 -0.00001
Fr7 0.00015 0.00009 0.00016
Fr8 0.00035 -0.00013 -0.00003
Fr9 -0.00006 -0.00012 0.00002
Fr10 -0.00008 0.00016 -0.00045

Fr8 moved by -0.00749 0.01299 0.00012; energy -174857.644352
Hg1 -0.00037 0.00085 -0.00086
Hg2 0.00043 -0.00090 0.00084
Fr1 0.00006 -0.00021 0.00044
Fr2 -0.00011 0.00032 -0.00001
Fr3 0.00015 0.00001 0.00007
Fr4 -0.00017 0.00031 -0.00015
Fr5 0.00002 0.00014 0.00000
Fr6 -0.00011 -0.00012 -0.00001
Fr7 0.00015 0.00009 0.00016
Fr8 0.00011 -0.00054 -0.00006
Fr9 -0.00006 -0.00011 0.00002
Fr10 -0.00008 0.00016 -0.00045

Fr8 moved by 0.00749 -0.01299 -0.00012; energy -174857.644353
Hg1 -0.00038 0.00087 -0.00084
Hg2 0.00044 -0.00091 0.00086
Fr1 0.00006 -0.00021 0.00044
Fr2 0.00014 -0.00013 -0.00002
Fr3 0.00015 0.00001 0.00007
Fr4 0.00006 -0.00008 -0.00016
Fr5 0.00002 0.00014 0.00000
Fr6 -0.00011 -0.00012 -0.00001
Fr7 0.00015 0.00009 0.00016
Fr8 -0.00037 0.00029 -0.00005
Fr9 -0.00006 -0.00012 0.00002
Fr10 -0.00008 0.00016 -0.00045

Fr8 moved by -0.00084 -0.00065 0.01496; energy -174857.644285
Hg1 -0.00037 0.00087 -0.00083
Hg2 0.00042 -0.00091 0.00085
Fr1 0.00006 -0.00021 0.00046
Fr2 0.00005 0.00009 0.00276
Fr3 0.00015 0.00001 0.00007
Fr4 -0.00002 0.00011 0.00248
Fr5 0.00002 0.00014 0.00002
Fr6 -0.00012 -0.00012 -0.00028
Fr7 0.00015 0.00009 0.00013
Fr8 -0.00020 -0.00012 -0.00503
Fr9 -0.00006 -0.00012 0.00002
Fr10 -0.00009 0.00016 -0.00067

Fr8 moved by 0.00084 0.00065 -0.01496; energy -174857.644353
Hg1 -0.00038 0.00086 -0.00087
Hg2 0.00044 -0.00090 0.00084
Fr1 0.00006 -0.00021 0.00041
Fr2 -0.00002 0.00010 -0.00282
Fr3 0.00015 0.00001 0.00007
Fr4 -0.00009 0.00012 -0.00276
Fr5 0.00002 0.00014 -0.00002
Fr6 -0.00011 -0.00012 0.00027
Fr7 0.00015 0.00009 0.00018
Fr8 -0.00007 -0.00013 0.00492
Fr9 -0.00006 -0.00012 0.00002
Fr10 -0.00008 0.00016 -0.00025

Fr9 moved by 0.01500 -0.00002 -0.00020; energy -174857.644353
Hg1 -0.00038 0.00086 -0.00082
Hg2 0.00043 -0.00091 0.00088
Fr1 0.00005 -0.00021 0.00043
Fr2 0.00002 0.00010 -0.00001
Fr3 0.00038 0.00000 0.00008
Fr4 -0.00006 0.00012 -0.00016
Fr5 0.00027 0.00015 0.00001
Fr6 -0.00012 -0.00012 -0.00001
Fr7 0.00015 0.00009 0.00016
Fr8 -0.00013 -0.00013 -0.00005
Fr9 -0.00054 -0.00012 0.00000
Fr10 -0.00008 0.00016 -0.00046

Fr9 moved by -0.01500 0.00002 0.00020; energy -174857.644352
Hg1 -0.00037 0.00086 -0.00086
Hg2 0.00043 -0.00091 0.00084
Fr1 0.00006 -0.00021 0.00044
Fr2 0.00001 0.00009 -0.00001
Fr3 -0.00009 0.00003 0.00006
Fr4 -0.00006 0.00012 -0.00016
Fr5 -0.00024 0.00013 -0.00001
Fr6 -0.00011 -0.00012 -0.00001
Fr7 0.00015 0.00009 0.00016
Fr8 -0.00013 -0.00013 -0.00006
Fr9 0.00042 -0.00012 0.00004
Fr10 -0.00008 0.00016 -0.00045

Fr9 moved by -0.00749 0.01299 0.00012; energy -174857.644352
Hg1 -0.00037 0.00086 -0.00082
Hg2 0.00043 -0.00090 0.00088
Fr1 0.00006 -0.00021 0.00043
Fr2 0.00001 0.00010 -0.00001
Fr3 0.00002 0.00024 0.00008
Fr4 -0.00006 0.00012 -0.00016
Fr5 -0.00010 0.00033 0.00001
Fr6 -0.00011 -0.00012 0.00000
Fr7 0.00015 0.00009 0.00016
Fr8 -0.00013 -0.00012 -0.00006
Fr9 0.00019 -0.00053 0.00001
Fr10 -0.00008 0.00016 -0.00045

Fr9 moved by 0.00749 -0.01299 -0.00012; energy -174857.644354
Hg1 -0.00038 0.00086 -0.00085
Hg2 0.00043 -0.00091 0.00085
Fr1 0.00006 -0.00021 0.00044
Fr2 0.00001 0.00010 -0.00001
Fr3 0.00027 -0.00022 0.00007
Fr4 -0.00006 0.00012 -0.00016
Fr5 0.00013 -0.00005 -0.00001
Fr6 -0.00011 -0.00012 0.00000
Fr7 0.00015 0.00009 0.00016
Fr8 -0.00013 -0.00013 -0.00006
Fr9 -0.00030 0.00030 0.00003
Fr10 -0.00008 0.00016 -0.00045

Fr9 moved by -0.00084 -0.00065 0.01496; energy -174857.644304
Hg1 -0.00037 0.00086 -0.00084
Hg2 0.00043 -0.00091 0.00085
Fr1 0.00006 -0.00021 0.00041
Fr2 0.00001 0.00010 0.00000
Fr3 0.00018 0.00001 0.00284
Fr4 -0.00006 0.00012 -0.00016
Fr5 0.00005 0.00014 0.00277
Fr6 -0.00012 -0.00012 -0.00028
Fr7 0.00015 0.00009 -0.00010
Fr8 -0.00013 -0.00013 -0.00005
Fr9 -0.00012 -0.00011 -0.00499
Fr10 -0.00008 0.00016 -0.00047

Fr9 moved by 0.00084 0.00065 -0.01496; energy -174857.644333
Hg1 -0.00038 0.00086 -0.00087
Hg2 0.00044 -0.00090 0.00083
Fr1 0.00006 -0.00021 0.00046
Fr2 0.00001 0.00010 -0.00003
Fr3 0.00011 0.00001 -0.00274
Fr4 -0.00006 0.00012 -0.00016
Fr5 -0.00001 0.00014 -0.00272
Fr6 -0.00011 -0.00012 0.00026
Fr7 0.00016 0.00009 0.00042
Fr8 -0.00013 -0.00013 -0.00006
Fr9 0.00000 -0.00012 0.00503
Fr10 -0.00008 0.00016 -0.00043

Fr10 moved by 0.01500 -0.00002 -0.00020; energy -174857.644304
Hg1 0.00455 0.00079 -0.00084
Hg2 0.00537 -0.00080 0.00089
Fr1 -0.00054 -0.00022 0.00046
Fr2 0.00001 0.00010 -0.00001
Fr3 0.00015 0.00001 0.00007
Fr4 0.00021 0.00010 -0.00015
Fr5 0.00002 0.00014 0.00000
Fr6 -0.00011 -0.00012 -0.00001
Fr7 0.00016 0.00009 0.00016
Fr8 -0.00013 -0.00013 -0.00005
Fr9 -0.00006 -0.00012 0.00002
Fr10 -0.00962 0.00015 -0.00055

Fr10 moved by -0.01500 0.00002 0.00020; energy -174857.644265
Hg1 -0.00530 0.00081 -0.00073
Hg2 -0.00451 -0.00089 0.00094
Fr1 0.00066 -0.00020 0.00040
Fr2 0.00001 0.00010 -0.00001
Fr3 0.00015 0.00001 0.00007
Fr4 -0.00032 0.00014 -0.00018
Fr5 0.00002 0.00014 -0.00001
Fr6 -0.00011 -0.00012 -0.00001
Fr7 0.00014 0.00009 0.00016
Fr8 -0.00013 -0.00013 -0.00005
Fr9 -0.00006 -0.00012 0.00002
Fr10 0.00944 0.00017 -0.00065

Fr10 moved by -0.00749 0.01299 0.00012; energy -174857.644287
Hg1 -0.00279 0.00517 -0.00074
Hg2 -0.00204 0.00328 0.00094
Fr1 0.00035 -0.00072 0.00043
Fr2 0.00001 0.00010 -0.00001
Fr3 0.00015 0.00001 0.00007
Fr4 -0.00021 0.00037 -0.00016
Fr5 0.00002 0.00014 0.00000
Fr6 -0.00011 -0.00012 -0.00001
Fr7 0.00015 0.00010 0.00016
Fr8 -0.00013 -0.00013 -0.00005
Fr9 -0.00006 -0.00012 0.00002
Fr10 0.00466 -0.00808 -0.00067

Fr10 moved by 0.00749 -0.01299 -0.00012; energy -174857.644281
Hg1 0.00214 -0.00339 -0.00081
Hg2 0.00280 -0.00515 0.00090
Fr1 -0.00024 0.00030 0.00043
Fr2 0.00001 0.00010 -0.00001
Fr3 0.00015 0.00001 0.00007
Fr4 0.00009 -0.00014 -0.00017
Fr5 0.00002 0.00014 0.00000
Fr6 -0.00011 -0.00012 -0.00001
Fr7 0.00016 0.00009 0.00016
Fr8 -0.00013 -0.00012 -0.00005
Fr9 -0.00006 -0.00012 0.00002
Fr10 -0.00483 0.00841 -0.00052

Fr10 moved by -0.00084 -0.00065 0.01496; energy -174857.644168
Hg1 -0.00067 0.00063 0.00584
Hg2 0.00023 -0.00111 0.00756
Fr1 0.00018 -0.00018 0.00439
Fr2 0.00001 0.00009 -0.00004
Fr3 0.00015 0.00001 0.00009
Fr4 -0.00001 0.00011 0.00270
Fr5 0.00002 0.00014 0.00000
Fr6 -0.00011 -0.00012 0.00002
Fr7 0.00015 0.00009 0.00015
Fr8 -0.00013 -0.00013 -0.00026
Fr9 -0.00006 -0.00012 0.00000
Fr10 0.00025 0.00056 -0.02041

Fr10 moved by 0.00084 0.00065 -0.01496; energy -174857.644247
Hg1 -0.00011 0.00108 -0.00739
Hg2 0.00061 -0.00072 -0.00571
Fr1 -0.00006 -0.00024 -0.00344
Fr2 0.00002 0.00010 0.00002
Fr3 0.00015 0.00001 0.00005
Fr4 -0.00010 0.00012 -0.00307
Fr5 0.00002 0.00014 0.00000
Fr6 -0.00011 -0.00012 -0.00003
Fr7 0.00015 0.00009 0.00017
Fr8 -0.00013 -0.00013 0.00016
Fr9 -0.00006 -0.00012 0.00004
Fr10 -0.00038 -0.00022 0.01920
```

The force constants are Φ(iα, jβ) = −ΔF(jβ)/Δu(iα), with the forces at rest taken off. In the first cell the force on Hg1 changes by -0.02810 eV/Å along its shift, so its spring that way is 0.02810/0.015 = 1.873 eV/Å² from this one sense. The two senses are averaged, and symmetry supplies the other atoms.

An exact Φ is symmetric, and each row sums to zero over the atoms, since moving the whole crystal costs nothing. The raw one is asymmetric by 0.00026 eV/Å² in root mean square and 0.002 at most, and its sums miss zero by up to 0.0039. Both faults were taken out. That repair, weighted by the masses and applied to a mode's eigenvector, measures the mode's noise, which is taken as no less than the root-mean-square asymmetry divided by the mode's mean mass, weighted by the squared displacements. For the lowest mode its size is 1.44e-06 eV/Å²/amu, which is worth 521.47 × √1.44e-06 = 0.6 cm⁻¹. A mode whose frequency is under its own noise can't be told from zero.

Each site's own block of Φ gives the springs that hold it when all other atoms stand still, and the frequencies at which it would rattle alone:

| Site | Atoms | Principal springs (eV/Å²) | Lone frequencies (cm⁻¹) |
| --- | --- | --- | --- |
| Hg1 | 1 | 1.26 1.87 1.88 | 41 50 50 |
| Hg2 | 1 | 1.25 1.88 1.89 | 41 50 51 |
| Fr1 | 1 | 0.63 0.64 1.33 | 28 28 40 |
| Fr2 | 1 | 0.03 0.03 0.34 | 6 6 20 |
| Fr3 | 1 | 0.03 0.04 0.33 | 6 7 20 |
| Fr4 | 1 | 0.03 0.04 0.30 | 7 7 19 |
| Fr5 | 1 | 0.03 0.03 0.33 | 6 6 20 |
| Fr6 | 1 | 0.03 0.03 0.33 | 6 6 20 |
| Fr7 | 1 | 0.04 0.04 0.30 | 7 7 19 |
| Fr8 | 1 | 0.03 0.03 0.33 | 6 6 20 |
| Fr9 | 1 | 0.03 0.03 0.34 | 6 6 20 |
| Fr10 | 1 | 0.63 0.64 1.33 | 28 28 40 |

### The modes

Where an element has no stable isotope, one isotope's mass is used: Fr-223. Dividing Φ by the square roots of the two masses gives the dynamical matrix, whose eigenvalues are the squared frequencies. Three are the crystal's rigid translations, which leaves 33 optical modes. The matrix was first split by the point group's representations, so that each mode has a label however close two frequencies lie. By symmetry the optical modes are 33A, allowed in both Raman and infrared spectra.

For the highest mode the eigenvalue is 0.0155 eV/Å²/amu, and 521.47 × √0.0155 = 65.0 cm⁻¹. The number of atoms that take part is the inverse of the sum of the squares of their shares of the kinetic energy.

| Mode | cm⁻¹ | THz | Symmetry | Allowed in | Atoms taking part | Kinetic energy and motion |
| --- | --- | --- | --- | --- | --- | --- |
| 1 | 2.4 | 0.07 | A | Raman and infrared | 8.3 | Fr 80%, Hg 20% |
| 2 | 2.5 | 0.07 | A | Raman and infrared | 8.1 | Fr 80%, Hg 20% |
| 3 | 3.1 | 0.09 | A | Raman and infrared | 6.0 | Fr 100% |
| 4 | 3.1 | 0.09 | A | Raman and infrared | 6.0 | Fr 100% |
| 5 | 4.9 | 0.15 | A | Raman and infrared | 7.4 | Fr 92% |
| 6 | 4.9 | 0.15 | A | Raman and infrared | 7.2 | Fr 91% |
| 7 | 5.6 | 0.17 | A | Raman and infrared | 6.9 | Fr 100% |
| 8 | 5.9 | 0.18 | A | Raman and infrared | 6.3 | Fr 100% |
| 9 | 6.5 | 0.20 | A | Raman and infrared | 8.4 | Fr 76%, Hg 24% |
| 10 | 7.0 | 0.21 | A | Raman and infrared | 5.8 | Fr 96% |
| 11 | 7.1 | 0.21 | A | Raman and infrared | 6.2 | Fr 97% |
| 12 | 7.7 | 0.23 | A | Raman and infrared | 5.9 | Fr 100% |
| 13 | 7.8 | 0.23 | A | Raman and infrared | 5.8 | Fr 100% |
| 14 | 8.2 | 0.24 | A | Raman and infrared | 6.2 | Fr 100% |
| 15 | 8.4 | 0.25 | A | Raman and infrared | 6.5 | Fr 99% |
| 16 | 8.5 | 0.26 | A | Raman and infrared | 5.5 | Fr 99% |
| 17 | 8.7 | 0.26 | A | Raman and infrared | 6.5 | Fr 100% |
| 18 | 8.9 | 0.27 | A | Raman and infrared | 4.5 | Fr 100% |
| 19 | 13.6 | 0.41 | A | Raman and infrared | 8.0 | Fr 89% |
| 20 | 16.5 | 0.49 | A | Raman and infrared | 5.6 | Fr 100% |
| 21 | 20.8 | 0.62 | A | Raman and infrared | 6.6 | Fr 96% |
| 22 | 24.1 | 0.72 | A | Raman and infrared | 6.0 | Fr 100% |
| 23 | 26.9 | 0.81 | A | Raman and infrared | 2.0 | Fr 100% |
| 24 | 27.0 | 0.81 | A | Raman and infrared | 2.0 | Fr 100% |
| 25 | 27.4 | 0.82 | A | Raman and infrared | 5.9 | Fr 99% |
| 26 | 29.3 | 0.88 | A | Raman and infrared | 5.8 | Fr 100% |
| 27 | 41.1 | 1.23 | A | Raman and infrared | 4.0 | Hg 52%, Fr 48% |
| 28 | 41.3 | 1.24 | A | Raman and infrared | 4.0 | Hg 52%, Fr 48% |
| 29 | 44.4 | 1.33 | A | Raman and infrared | 2.1 | Fr 100% |
| 30 | 47.6 | 1.43 | A | Raman and infrared | 2.0 | Hg 100% |
| 31 | 48.8 | 1.46 | A | Raman and infrared | 4.1 | Fr 55%, Hg 45% |
| 32 | 64.7 | 1.94 | A | Raman and infrared | 2.0 | Hg 100% |
| 33 | 65.0 | 1.95 | A | Raman and infrared | 2.0 | Hg 100% |

The eigenvectors of the lowest and highest modes follow, weighted by mass and of unit length, with one partner of any degenerate set:

| Atom | 2 cm⁻¹ (A) | 2 cm⁻¹ (A) | 3 cm⁻¹ (A) | 65 cm⁻¹ (A) | 65 cm⁻¹ (A) |
| --- | --- | --- | --- | --- | --- |
| Hg1 | 0.263 0.174 -0.008 | -0.174 0.265 0.002 | 0.006 -0.001 0.009 | 0.576 0.408 -0.012 | 0.408 -0.576 -0.007 |
| Hg2 | 0.262 0.174 -0.008 | -0.174 0.264 0.002 | 0.006 -0.002 0.009 | -0.578 -0.410 0.012 | -0.409 0.578 0.007 |
| Fr1 | 0.275 0.182 -0.008 | -0.182 0.276 0.003 | 0.009 0.006 0.007 | -0.001 -0.001 -0.003 | 0.000 -0.001 -0.001 |
| Fr2 | -0.250 -0.164 0.006 | 0.158 -0.238 -0.003 | -0.170 -0.380 0.000 | 0.000 0.000 0.000 | 0.000 0.000 0.000 |
| Fr3 | -0.057 -0.038 0.003 | 0.041 -0.062 0.000 | 0.188 0.406 -0.010 | 0.000 0.000 0.000 | 0.000 0.000 0.000 |
| Fr4 | 0.111 0.077 -0.003 | -0.090 0.141 0.001 | -0.143 -0.258 0.005 | 0.001 0.001 0.000 | 0.001 -0.001 0.000 |
| Fr5 | -0.347 -0.231 0.010 | 0.233 -0.354 -0.003 | 0.098 0.160 -0.009 | 0.000 0.000 0.000 | 0.000 0.000 0.000 |
| Fr6 | -0.346 -0.231 0.009 | 0.233 -0.356 -0.003 | -0.074 -0.140 -0.004 | 0.000 0.000 0.000 | 0.000 0.000 0.000 |
| Fr7 | 0.152 0.096 -0.003 | -0.082 0.116 0.002 | 0.101 0.261 -0.003 | 0.001 0.001 0.000 | 0.001 -0.001 0.000 |
| Fr8 | -0.061 -0.043 0.001 | 0.046 -0.074 -0.001 | -0.201 -0.426 0.003 | 0.000 0.000 0.000 | 0.000 0.000 0.000 |
| Fr9 | -0.248 -0.160 0.008 | 0.156 -0.229 -0.002 | 0.180 0.382 -0.012 | 0.000 0.000 0.000 | 0.000 0.000 0.000 |
| Fr10 | 0.274 0.182 -0.008 | -0.182 0.276 0.002 | 0.002 -0.009 0.008 | 0.001 0.001 0.003 | 0.000 0.001 0.001 |

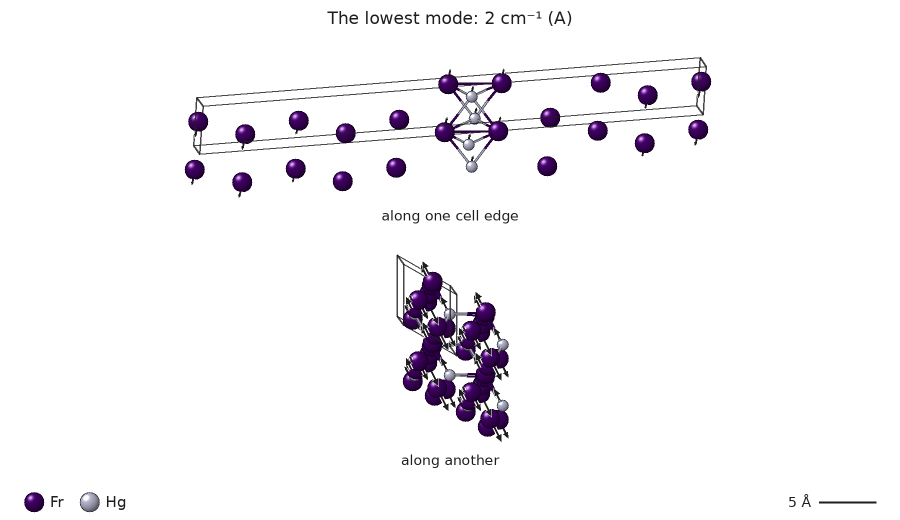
The lowest mode of polymorph S188 of Fr5Hg, at 2 cm⁻¹ (A). Its kinetic energy and motion: Fr 80%, Hg 20%. The arrows give the atoms' displacements, much enlarged and seen along two edges of the cell. Those under 15% of the largest are left out.

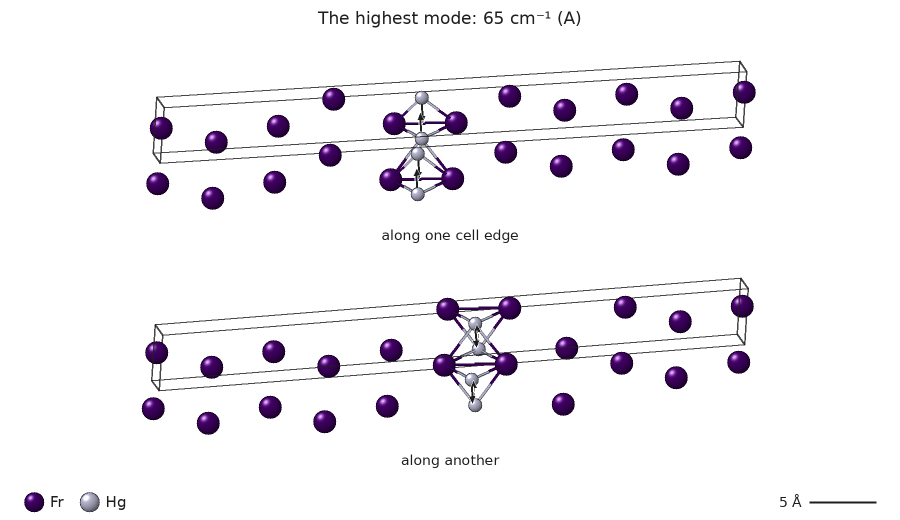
The highest mode of polymorph S188 of Fr5Hg, at 65 cm⁻¹ (A). Its kinetic energy and motion: Hg 100%. The arrows give the atoms' displacements, much enlarged and seen along two edges of the cell. Those under 15% of the largest are left out.

### Convergence and error bars

To test the settings, a mode was frozen in, by 0.03 Å for the atom that moves most, in both senses. The table has its normal coordinate Q in Å √amu, and the returned forces projected on it, in eV/(Å √amu). The frequency is 521.47 times the root of (F₋ − F₊)/2Q.

| Mode | k-mesh | Cutoff (eV) | Q | F₊ | F₋ | cm⁻¹ |
| --- | --- | --- | --- | --- | --- | --- |
| 2 cm⁻¹ (A) | 8×8×1 | 500 | 1.07381 | -0.000018 | 0.000028 | 2.41 |
| 2 cm⁻¹ (A) | 11×11×2 | 500 | 1.07381 | -0.000022 | 0.000026 | 2.47 |
| 2 cm⁻¹ (A) | 8×8×1 | 650 | 1.07381 | -0.000018 | 0.000028 | 2.41 |
| 65 cm⁻¹ (A) | 8×8×1 | 500 | 0.59984 | -0.009672 | 0.009112 | 65.25 |
| 65 cm⁻¹ (A) | 11×11×2 | 500 | 0.59984 | -0.009734 | 0.009053 | 65.26 |
| 65 cm⁻¹ (A) | 8×8×1 | 650 | 0.59984 | -0.009659 | 0.009098 | 65.20 |

So the mode at 2 cm⁻¹ (A) moves by 0.06 for the finer mesh, 0.00 for the higher cutoff, 0.00 for freezing the mode in place of single atoms and 0.08 for the noise in the force constants, which add in quadrature to ±0.2 cm⁻¹.

So the mode at 65 cm⁻¹ (A) moves by 0.00 for the finer mesh, 0.05 for the higher cutoff, 0.23 for freezing the mode in place of single atoms and 0.01 for the noise in the force constants, which add in quadrature to ±0.3 cm⁻¹.

The error bars are numerical, and rounded up. They leave out the functional's own error, which is usually the larger, and all effects of temperature.

### Against the learned potential

The search kept no frequencies for this cell, so they can't be compared.


```
Our DFT code, r²SCAN+rVV10, a relaxation of the cell and the atoms: 12 atoms (P1 at rest), 8×8×1 k-points, 500 eV, 120 s on one NVIDIA H100 GPU
Our DFT code, r²SCAN+rVV10, the forces and stress at rest: 12 atoms (P1 at rest), 8×8×1 k-points, 500 eV, 38 s on one NVIDIA H100 GPU
Our DFT code, r²SCAN+rVV10, the forces of a displaced cell: 12 atoms (P1 at rest), 8×8×1 k-points, 500 eV, 38 s (median of 72 runs) on one NVIDIA H100 GPU
Our DFT code, r²SCAN+rVV10, the forces of a frozen mode: 12 atoms (P1 at rest), 8×8×1 k-points, 500 eV, 37 s (median of 4 runs) on one NVIDIA H100 GPU
Our DFT code, r²SCAN+rVV10, the forces of a frozen mode: 12 atoms (P1 at rest), 11×11×2 k-points, 500 eV, 88 s (median of 4 runs) on one NVIDIA H100 GPU
Our DFT code, r²SCAN+rVV10, the forces of a frozen mode: 12 atoms (P1 at rest), 8×8×1 k-points, 650 eV, 57 s (median of 4 runs) on one NVIDIA H100 GPU
```

### Limits

Only Γ was calculated, so these modes say nothing of distortions that enlarge the cell. They are harmonic, at 0 K.

## The vibrations under pressure: polymorph S188 of Fr5Hg

The modes are from r²SCAN+rVV10, in our DFT code. The log of the vibrations tells of the occupations.

Pressure shortens bonds and usually raises their frequencies, and a mode that falls instead may point to a coming distortion. The elastic constants and the atoms' shifts under strain, from strained cells, gave the cell and the atoms for a small pressure of each sign. Each of those cells then had its force constants calculated as the relaxed one had, by displacements of 0.015 Å in r²SCAN+rVV10, in our DFT code.

The relaxed cell was strained in each of the six ways, in both senses, with the atoms held at their fractional places. The stress in GPa, positive in tension, and the forces in eV/Å are from r²SCAN+rVV10 on a mesh of 9×9×1 k-points. Shears are engineering strains, and tensors are listed as xx, yy, zz, yz, xz and xy. Our DFT code returned:

```
strain xx +1%
stress 0.0898 0.0533 -0.0032 -0.0109 -0.0163 -0.0029
Hg1 -0.00293 -0.00482 0.00051
Hg2 0.00294 0.00453 -0.00012
Fr1 0.00180 0.00204 -0.01674
Fr2 0.00009 -0.00162 -0.00264
Fr3 0.00008 0.00010 -0.00748
Fr4 0.00006 -0.00153 0.00213
Fr5 0.00024 -0.00147 0.00121
Fr6 -0.00030 0.00154 -0.00124
Fr7 0.00009 -0.00161 -0.00256
Fr8 -0.00020 0.00161 0.00774
Fr9 -0.00009 0.00163 0.00298
Fr10 -0.00180 -0.00040 0.01620

strain xx -1%
stress -0.0412 0.0050 -0.0383 -0.0092 -0.0165 -0.0029
Hg1 -0.00341 0.00563 0.00016
Hg2 0.00342 -0.00548 0.00034
Fr1 0.00314 0.00052 0.00953
Fr2 0.00012 0.00200 -0.00243
Fr3 0.00006 0.00001 -0.00774
Fr4 0.00003 0.00184 0.00153
Fr5 0.00028 0.00209 0.00143
Fr6 -0.00033 -0.00203 -0.00143
Fr7 0.00015 0.00176 -0.00171
Fr8 -0.00022 -0.00212 0.00781
Fr9 -0.00010 -0.00200 0.00283
Fr10 -0.00314 -0.00222 -0.01033

strain yy +1%
stress 0.0502 0.0931 -0.0031 -0.0091 -0.0168 -0.0031
Hg1 -0.00310 0.00319 0.00012
Hg2 0.00311 -0.00305 0.00031
Fr1 0.00212 0.00042 -0.01694
Fr2 0.00011 0.00195 -0.00248
Fr3 0.00007 0.00001 -0.00751
Fr4 0.00005 0.00184 0.00226
Fr5 0.00026 0.00204 0.00139
Fr6 -0.00031 -0.00198 -0.00141
Fr7 0.00012 0.00175 -0.00238
Fr8 -0.00021 -0.00208 0.00757
Fr9 -0.00009 -0.00196 0.00281
Fr10 -0.00212 -0.00214 0.01624

strain yy -1%
stress 0.0019 -0.0384 -0.0384 -0.0110 -0.0161 -0.0027
Hg1 -0.00323 -0.00752 0.00057
Hg2 0.00323 0.00720 -0.00008
Fr1 0.00277 0.00211 0.00973
Fr2 0.00011 -0.00165 -0.00259
Fr3 0.00007 0.00009 -0.00771
Fr4 0.00005 -0.00153 0.00140
Fr5 0.00026 -0.00151 0.00125
Fr6 -0.00032 0.00158 -0.00126
Fr7 0.00012 -0.00160 -0.00191
Fr8 -0.00021 0.00164 0.00798
Fr9 -0.00009 0.00167 0.00300
Fr10 -0.00277 -0.00048 -0.01037

strain zz +1%
stress 0.0431 0.0463 0.0335 -0.0094 -0.0153 -0.0030
Hg1 -0.00341 -0.00082 0.00027
Hg2 0.00340 0.00073 0.00018
Fr1 0.00245 0.00130 -0.02972
Fr2 0.00012 0.00018 -0.00249
Fr3 0.00006 0.00006 -0.00765
Fr4 0.00004 0.00016 -0.00003
Fr5 0.00026 0.00028 0.00141
Fr6 -0.00031 -0.00022 -0.00140
Fr7 0.00014 0.00007 -0.00026
Fr8 -0.00020 -0.00023 0.00781
Fr9 -0.00010 -0.00017 0.00282
Fr10 -0.00244 -0.00133 0.02907

strain zz -1%
stress 0.0090 0.0121 -0.0754 -0.0107 -0.0176 -0.0028
Hg1 -0.00295 -0.00051 0.00040
Hg2 0.00297 0.00043 0.00004
Fr1 0.00239 0.00123 0.02250
Fr2 0.00009 0.00017 -0.00258
Fr3 0.00008 0.00006 -0.00752
Fr4 0.00005 0.00014 0.00388
Fr5 0.00025 0.00030 0.00123
Fr6 -0.00031 -0.00023 -0.00126
Fr7 0.00010 0.00008 -0.00421
Fr8 -0.00021 -0.00024 0.00770
Fr9 -0.00008 -0.00017 0.00297
Fr10 -0.00239 -0.00127 -0.02319

strain yz +2%
stress 0.0249 0.0307 -0.0207 0.0203 -0.0174 -0.0023
Hg1 -0.00271 0.00053 0.00038
Hg2 0.00268 -0.00058 0.00009
Fr1 0.00246 -0.02434 -0.00331
Fr2 -0.00004 0.00024 -0.00253
Fr3 0.00009 0.00012 -0.00765
Fr4 -0.00013 0.00013 0.00188
Fr5 0.00014 0.00016 0.00133
Fr6 -0.00018 -0.00013 -0.00135
Fr7 -0.00004 0.00003 -0.00215
Fr8 -0.00004 -0.00034 0.00780
Fr9 0.00004 -0.00019 0.00290
Fr10 -0.00226 0.02437 0.00261

strain yz -2%
stress 0.0286 0.0275 -0.0230 -0.0397 -0.0151 -0.0033
Hg1 -0.00371 0.00042 0.00034
Hg2 0.00374 -0.00053 0.00008
Fr1 0.00240 0.02705 -0.00280
Fr2 0.00025 -0.00027 -0.00255
Fr3 0.00005 -0.00002 -0.00763
Fr4 0.00021 -0.00018 0.00181
Fr5 0.00038 0.00005 0.00130
Fr6 -0.00044 0.00005 -0.00130
Fr7 0.00028 -0.00024 -0.00215
Fr8 -0.00036 0.00023 0.00782
Fr9 -0.00022 0.00023 0.00290
Fr10 -0.00258 -0.02680 0.00216

strain xz +2%
stress 0.0259 0.0288 -0.0198 -0.0110 0.0131 -0.0038
Hg1 -0.00278 -0.00135 0.00052
Hg2 0.00276 0.00123 -0.00003
Fr1 -0.02309 0.00123 -0.00354
Fr2 0.00005 0.00021 -0.00252
Fr3 0.00014 0.00009 -0.00768
Fr4 -0.00010 0.00015 0.00184
Fr5 0.00000 0.00035 0.00137
Fr6 -0.00010 -0.00028 -0.00137
Fr7 -0.00005 0.00009 -0.00207
Fr8 -0.00017 -0.00026 0.00780
Fr9 0.00005 -0.00022 0.00289
Fr10 0.02330 -0.00124 0.00281

strain xz -2%
stress 0.0261 0.0308 -0.0237 -0.0087 -0.0446 -0.0019
Hg1 -0.00356 -0.00227 0.00021
Hg2 0.00358 0.00221 0.00030
Fr1 0.02793 0.00114 -0.00262
Fr2 0.00018 0.00051 -0.00256
Fr3 0.00000 0.00005 -0.00760
Fr4 0.00020 0.00050 0.00184
Fr5 0.00052 0.00059 0.00127
Fr6 -0.00053 -0.00054 -0.00128
Fr7 0.00030 0.00041 -0.00222
Fr8 -0.00025 -0.00058 0.00781
Fr9 -0.00024 -0.00049 0.00292
Fr10 -0.02813 -0.00154 0.00199

strain xy +2%
stress 0.0250 0.0282 -0.0211 -0.0095 -0.0173 0.0387
Hg1 -0.01365 0.00041 0.00122
Hg2 0.01321 -0.00050 -0.00081
Fr1 0.00419 0.00092 -0.00304
Fr2 -0.00352 0.00019 -0.00268
Fr3 0.00016 0.00009 -0.00753
Fr4 -0.00329 0.00017 0.00166
Fr5 -0.00330 0.00030 0.00116
Fr6 0.00326 -0.00024 -0.00118
Fr7 -0.00327 0.00005 -0.00235
Fr8 0.00352 -0.00025 0.00793
Fr9 0.00354 -0.00019 0.00302
Fr10 -0.00085 -0.00096 0.00256

strain xy -2%
stress 0.0252 0.0290 -0.0207 -0.0104 -0.0153 -0.0444
Hg1 0.00728 0.00002 -0.00049
Hg2 -0.00683 -0.00012 0.00100
Fr1 0.00078 0.00164 -0.00350
Fr2 0.00372 0.00019 -0.00239
Fr3 -0.00003 0.00008 -0.00764
Fr4 0.00339 0.00011 0.00192
Fr5 0.00381 0.00030 0.00148
Fr6 -0.00388 -0.00023 -0.00149
Fr7 0.00351 0.00008 -0.00187
Fr8 -0.00393 -0.00024 0.00759
Fr9 -0.00371 -0.00017 0.00277
Fr10 -0.00411 -0.00165 0.00265
```

### The squeezed cell

Its vectors, as rows in Å, are:

```
 5.3600  -0.0055  -0.0700
-2.6805   4.6468   0.0441
-2.4611  -1.9141  44.2354
```

It returned this stress in GPa, positive in tension:

```
-0.0350   0.0006   0.0017
 0.0006  -0.0356   0.0004
 0.0017   0.0004  -0.0331
```

So its pressure is +0.0322 GPa from the relaxed cell's 0.0023, at a volume -1.20% from it. The largest force left on an atom is 1.4 meV/Å. Its displaced cells returned these forces in eV/Å, with the shifts in Å:

```
at rest
Hg1 -0.00066 0.00073 -0.00093
Hg2 0.00071 -0.00078 0.00091
Fr1 -0.00003 -0.00026 0.00078
Fr2 0.00002 0.00010 -0.00006
Fr3 0.00015 0.00001 0.00003
Fr4 -0.00004 0.00013 -0.00022
Fr5 0.00002 0.00014 0.00009
Fr6 -0.00011 -0.00012 -0.00007
Fr7 0.00014 0.00009 0.00023
Fr8 -0.00013 -0.00013 -0.00004
Fr9 -0.00007 -0.00012 0.00005
Fr10 0.00000 0.00021 -0.00076

Hg1 moved by 0.01500 -0.00002 -0.00020
Hg1 -0.02976 0.00118 -0.00052
Hg2 0.01986 -0.00140 0.00055
Fr1 0.00500 -0.00015 0.00087
Fr2 0.00002 0.00010 -0.00007
Fr3 0.00015 0.00001 0.00003
Fr4 -0.00008 0.00013 -0.00023
Fr5 0.00003 0.00014 0.00008
Fr6 -0.00012 -0.00012 -0.00007
Fr7 0.00011 0.00009 0.00023
Fr8 -0.00015 -0.00013 -0.00003
Fr9 -0.00007 -0.00012 0.00005
Fr10 0.00500 0.00028 -0.00093

Hg1 moved by -0.01500 0.00002 0.00020
Hg1 0.02842 0.00093 -0.00135
Hg2 -0.01842 -0.00107 0.00125
Fr1 -0.00507 -0.00024 0.00085
Fr2 0.00002 0.00010 -0.00006
Fr3 0.00016 0.00001 0.00004
Fr4 0.00000 0.00013 -0.00021
Fr5 0.00002 0.00014 0.00009
Fr6 -0.00011 -0.00012 -0.00007
Fr7 0.00018 0.00009 0.00023
Fr8 -0.00012 -0.00013 -0.00005
Fr9 -0.00006 -0.00012 0.00005
Fr10 -0.00501 0.00028 -0.00075

Hg1 moved by -0.00749 0.01299 0.00012
Hg1 0.01367 -0.02474 -0.00115
Hg2 -0.00858 0.01620 0.00107
Fr1 -0.00256 0.00400 0.00089
Fr2 0.00002 0.00010 -0.00006
Fr3 0.00015 0.00001 0.00004
Fr4 -0.00002 0.00010 -0.00022
Fr5 0.00002 0.00015 0.00009
Fr6 -0.00011 -0.00012 -0.00007
Fr7 0.00016 0.00006 0.00023
Fr8 -0.00013 -0.00014 -0.00004
Fr9 -0.00006 -0.00012 0.00005
Fr10 -0.00256 0.00452 -0.00079

Hg1 moved by 0.00749 -0.01299 -0.00012
Hg1 -0.01556 0.02586 -0.00070
Hg2 0.01081 -0.01728 0.00074
Fr1 0.00238 -0.00460 0.00083
Fr2 0.00002 0.00009 -0.00006
Fr3 0.00015 0.00001 0.00003
Fr4 -0.00006 0.00016 -0.00022
Fr5 0.00002 0.00014 0.00009
Fr6 -0.00012 -0.00011 -0.00007
Fr7 0.00013 0.00012 0.00023
Fr8 -0.00014 -0.00012 -0.00004
Fr9 -0.00007 -0.00011 0.00005
Fr10 0.00244 -0.00416 -0.00089

Hg1 moved by -0.00083 -0.00065 0.01496
Hg1 0.00113 0.00199 -0.02000
Hg2 -0.00060 -0.00162 0.00714
Fr1 -0.00026 -0.00048 0.00763
Fr2 0.00002 0.00010 -0.00005
Fr3 0.00015 0.00001 0.00006
Fr4 -0.00004 0.00013 -0.00060
Fr5 0.00003 0.00014 0.00007
Fr6 -0.00012 -0.00012 -0.00008
Fr7 0.00014 0.00009 -0.00016
Fr8 -0.00013 -0.00013 -0.00002
Fr9 -0.00007 -0.00012 0.00006
Fr10 -0.00025 0.00000 0.00592

Hg1 moved by 0.00083 0.00065 -0.01496
Hg1 -0.00244 -0.00054 0.01811
Hg2 0.00201 0.00007 -0.00536
Fr1 0.00018 -0.00006 -0.00591
Fr2 0.00002 0.00009 -0.00008
Fr3 0.00015 0.00001 0.00001
Fr4 -0.00004 0.00013 0.00017
Fr5 0.00002 0.00014 0.00009
Fr6 -0.00011 -0.00012 -0.00007
Fr7 0.00015 0.00009 0.00062
Fr8 -0.00013 -0.00013 -0.00006
Fr9 -0.00006 -0.00011 0.00003
Fr10 0.00026 0.00043 -0.00759

Hg2 moved by 0.01500 -0.00002 -0.00020
Hg1 0.01847 0.00102 -0.00125
Hg2 -0.02849 -0.00098 0.00135
Fr1 0.00495 -0.00033 0.00075
Fr2 0.00002 0.00010 -0.00005
Fr3 0.00015 0.00001 0.00004
Fr4 -0.00001 0.00013 -0.00022
Fr5 0.00002 0.00014 0.00009
Fr6 -0.00011 -0.00012 -0.00007
Fr7 0.00017 0.00009 0.00023
Fr8 -0.00012 -0.00013 -0.00005
Fr9 -0.00006 -0.00012 0.00004
Fr10 0.00501 0.00019 -0.00084

Hg2 moved by -0.01500 0.00002 0.00020
Hg1 -0.01981 0.00135 -0.00059
Hg2 0.02994 -0.00122 0.00049
Fr1 -0.00502 -0.00033 0.00095
Fr2 0.00002 0.00009 -0.00007
Fr3 0.00015 0.00001 0.00003
Fr4 -0.00007 0.00013 -0.00023
Fr5 0.00003 0.00014 0.00008
Fr6 -0.00012 -0.00012 -0.00007
Fr7 0.00011 0.00009 0.00023
Fr8 -0.00014 -0.00013 -0.00003
Fr9 -0.00007 -0.00012 0.00006
Fr10 -0.00502 0.00010 -0.00083

Hg2 moved by -0.00749 0.01299 0.00012
Hg1 -0.01076 0.01723 -0.00077
Hg2 0.01568 -0.02602 0.00067
Fr1 -0.00246 0.00409 0.00091
Fr2 0.00002 0.00009 -0.00006
Fr3 0.00015 0.00001 0.00003
Fr4 -0.00005 0.00016 -0.00022
Fr5 0.00002 0.00014 0.00009
Fr6 -0.00012 -0.00011 -0.00007
Fr7 0.00013 0.00011 0.00023
Fr8 -0.00014 -0.00012 -0.00004
Fr9 -0.00007 -0.00011 0.00005
Fr10 -0.00241 0.00453 -0.00081

Hg2 moved by 0.00749 -0.01299 -0.00012
Hg1 0.00863 -0.01625 -0.00107
Hg2 -0.01368 0.02480 0.00115
Fr1 0.00251 -0.00455 0.00081
Fr2 0.00002 0.00010 -0.00006
Fr3 0.00015 0.00001 0.00003
Fr4 -0.00002 0.00010 -0.00022
Fr5 0.00002 0.00015 0.00008
Fr6 -0.00011 -0.00012 -0.00007
Fr7 0.00016 0.00006 0.00023
Fr8 -0.00013 -0.00014 -0.00004
Fr9 -0.00006 -0.00012 0.00005
Fr10 0.00252 -0.00404 -0.00087

Hg2 moved by -0.00083 -0.00065 0.01496
Hg1 -0.00196 -0.00012 0.00530
Hg2 0.00251 0.00050 -0.01808
Fr1 -0.00030 -0.00049 0.00762
Fr2 0.00002 0.00009 -0.00004
Fr3 0.00015 0.00001 0.00004
Fr4 -0.00004 0.00013 -0.00063
Fr5 0.00002 0.00014 0.00008
Fr6 -0.00011 -0.00012 -0.00008
Fr7 0.00014 0.00009 -0.00018
Fr8 -0.00013 -0.00013 -0.00003
Fr9 -0.00006 -0.00011 0.00006
Fr10 -0.00022 0.00000 0.00593

Hg2 moved by 0.00083 0.00065 -0.01496
Hg1 0.00065 0.00157 -0.00717
Hg2 -0.00109 -0.00205 0.01988
Fr1 0.00022 -0.00005 -0.00590
Fr2 0.00002 0.00010 -0.00008
Fr3 0.00015 0.00001 0.00003
Fr4 -0.00003 0.00013 0.00020
Fr5 0.00003 0.00014 0.00009
Fr6 -0.00012 -0.00012 -0.00006
Fr7 0.00015 0.00009 0.00063
Fr8 -0.00014 -0.00013 -0.00005
Fr9 -0.00007 -0.00012 0.00004
Fr10 0.00023 0.00043 -0.00761

Fr1 moved by 0.01500 -0.00002 -0.00020
Hg1 0.00438 0.00071 -0.00106
Hg2 0.00569 -0.00072 0.00073
Fr1 -0.00974 -0.00031 0.00097
Fr2 0.00002 0.00010 -0.00006
Fr3 0.00015 0.00001 0.00003
Fr4 -0.00003 0.00013 -0.00022
Fr5 0.00002 0.00014 0.00008
Fr6 -0.00012 -0.00012 -0.00007
Fr7 0.00044 0.00011 0.00026
Fr8 -0.00013 -0.00013 -0.00004
Fr9 -0.00007 -0.00012 0.00004
Fr10 -0.00061 0.00020 -0.00072

Fr1 moved by -0.01500 0.00002 0.00020
Hg1 -0.00570 0.00062 -0.00097
Hg2 -0.00427 -0.00071 0.00092
Fr1 0.00968 -0.00022 0.00088
Fr2 0.00002 0.00009 -0.00006
Fr3 0.00015 0.00001 0.00003
Fr4 -0.00005 0.00013 -0.00022
Fr5 0.00002 0.00014 0.00009
Fr6 -0.00011 -0.00012 -0.00007
Fr7 -0.00015 0.00008 0.00021
Fr8 -0.00013 -0.00013 -0.00004
Fr9 -0.00006 -0.00012 0.00005
Fr10 0.00061 0.00022 -0.00078

Fr1 moved by -0.00749 0.01299 0.00012
Hg1 -0.00308 0.00505 -0.00099
Hg2 -0.00183 0.00352 0.00087
Fr1 0.00478 -0.00861 0.00085
Fr2 0.00002 0.00009 -0.00006
Fr3 0.00015 0.00001 0.00004
Fr4 -0.00004 0.00014 -0.00022
Fr5 0.00002 0.00014 0.00008
Fr6 -0.00012 -0.00012 -0.00007
Fr7 0.00000 0.00032 0.00024
Fr8 -0.00013 -0.00013 -0.00004
Fr9 -0.00007 -0.00012 0.00005
Fr10 0.00029 -0.00030 -0.00075

Fr1 moved by 0.00749 -0.01299 -0.00012
Hg1 0.00187 -0.00354 -0.00105
Hg2 0.00314 -0.00513 0.00077
Fr1 -0.00483 0.00808 0.00100
Fr2 0.00002 0.00010 -0.00006
Fr3 0.00015 0.00001 0.00003
Fr4 -0.00003 0.00012 -0.00022
Fr5 0.00002 0.00014 0.00008
Fr6 -0.00011 -0.00012 -0.00007
Fr7 0.00028 -0.00014 0.00023
Fr8 -0.00013 -0.00013 -0.00004
Fr9 -0.00007 -0.00012 0.00005
Fr10 -0.00030 0.00073 -0.00075

Fr1 moved by -0.00083 -0.00065 0.01496
Hg1 -0.00084 0.00054 0.00577
Hg2 0.00043 -0.00100 0.00759
Fr1 0.00027 0.00012 -0.01929
Fr2 0.00002 0.00010 -0.00008
Fr3 0.00015 0.00001 -0.00020
Fr4 -0.00004 0.00013 -0.00023
Fr5 0.00002 0.00014 0.00011
Fr6 -0.00012 -0.00012 -0.00007
Fr7 0.00019 0.00009 0.00326
Fr8 -0.00013 -0.00013 -0.00002
Fr9 -0.00007 -0.00012 0.00003
Fr10 0.00011 0.00025 0.00312

Fr1 moved by 0.00083 0.00065 -0.01496
Hg1 -0.00046 0.00093 -0.00777
Hg2 0.00101 -0.00054 -0.00592
Fr1 -0.00037 -0.00067 0.02116
Fr2 0.00002 0.00009 -0.00004
Fr3 0.00015 0.00001 0.00026
Fr4 -0.00004 0.00013 -0.00021
Fr5 0.00002 0.00014 0.00006
Fr6 -0.00011 -0.00012 -0.00007
Fr7 0.00010 0.00009 -0.00275
Fr8 -0.00013 -0.00013 -0.00007
Fr9 -0.00006 -0.00011 0.00008
Fr10 -0.00012 0.00018 -0.00472

Fr2 moved by 0.01500 -0.00002 -0.00020
Hg1 -0.00065 0.00072 -0.00093
Hg2 0.00070 -0.00077 0.00090
Fr1 -0.00003 -0.00026 0.00078
Fr2 -0.00047 0.00010 -0.00008
Fr3 0.00015 0.00001 0.00004
Fr4 -0.00004 0.00013 -0.00022
Fr5 0.00002 0.00014 0.00008
Fr6 0.00014 -0.00011 -0.00006
Fr7 0.00014 0.00009 0.00023
Fr8 0.00011 -0.00014 -0.00002
Fr9 -0.00006 -0.00011 0.00005
Fr10 0.00000 0.00021 -0.00076

Fr2 moved by -0.01500 0.00002 0.00020
Hg1 -0.00066 0.00072 -0.00093
Hg2 0.00071 -0.00078 0.00091
Fr1 -0.00003 -0.00027 0.00078
Fr2 0.00051 0.00010 -0.00004
Fr3 0.00015 0.00001 0.00003
Fr4 -0.00004 0.00013 -0.00023
Fr5 0.00003 0.00014 0.00009
Fr6 -0.00037 -0.00013 -0.00009
Fr7 0.00014 0.00009 0.00024
Fr8 -0.00037 -0.00011 -0.00005
Fr9 -0.00007 -0.00012 0.00005
Fr10 0.00000 0.00021 -0.00076

Fr2 moved by -0.00749 0.01299 0.00012
Hg1 -0.00066 0.00073 -0.00092
Hg2 0.00071 -0.00078 0.00092
Fr1 -0.00003 -0.00027 0.00077
Fr2 0.00026 -0.00033 -0.00006
Fr3 0.00015 0.00001 0.00004
Fr4 -0.00004 0.00013 -0.00023
Fr5 0.00002 0.00014 0.00009
Fr6 -0.00023 0.00008 -0.00006
Fr7 0.00014 0.00009 0.00023
Fr8 -0.00026 0.00010 -0.00004
Fr9 -0.00007 -0.00012 0.00005
Fr10 0.00000 0.00021 -0.00076

Fr2 moved by 0.00749 -0.01299 -0.00012
Hg1 -0.00065 0.00072 -0.00091
Hg2 0.00071 -0.00077 0.00093
Fr1 -0.00003 -0.00026 0.00078
Fr2 -0.00023 0.00052 -0.00005
Fr3 0.00015 0.00001 0.00003
Fr4 -0.00004 0.00013 -0.00022
Fr5 0.00002 0.00015 0.00009
Fr6 0.00001 -0.00032 -0.00008
Fr7 0.00014 0.00009 0.00023
Fr8 0.00000 -0.00036 -0.00004
Fr9 -0.00007 -0.00012 0.00005
Fr10 0.00000 0.00021 -0.00076

Fr2 moved by -0.00083 -0.00065 0.01496
Hg1 -0.00066 0.00072 -0.00093
Hg2 0.00071 -0.00077 0.00091
Fr1 -0.00003 -0.00026 0.00076
Fr2 -0.00004 0.00010 -0.00529
Fr3 0.00015 0.00001 0.00003
Fr4 -0.00004 0.00013 -0.00050
Fr5 0.00002 0.00014 -0.00020
Fr6 -0.00008 -0.00012 0.00277
Fr7 0.00014 0.00009 0.00023
Fr8 -0.00010 -0.00013 0.00290
Fr9 -0.00006 -0.00012 0.00008
Fr10 0.00000 0.00021 -0.00078

Fr2 moved by 0.00083 0.00065 -0.01496
Hg1 -0.00065 0.00073 -0.00092
Hg2 0.00070 -0.00078 0.00091
Fr1 -0.00003 -0.00026 0.00079
Fr2 0.00008 0.00009 0.00516
Fr3 0.00015 0.00001 0.00003
Fr4 -0.00003 0.00013 0.00005
Fr5 0.00003 0.00014 0.00037
Fr6 -0.00015 -0.00012 -0.00296
Fr7 0.00014 0.00009 0.00023
Fr8 -0.00017 -0.00012 -0.00293
Fr9 -0.00007 -0.00012 0.00003
Fr10 0.00000 0.00021 -0.00073

Fr3 moved by 0.01500 -0.00002 -0.00020
Hg1 -0.00066 0.00072 -0.00092
Hg2 0.00071 -0.00077 0.00092
Fr1 -0.00003 -0.00026 0.00078
Fr2 0.00002 0.00010 -0.00006
Fr3 -0.00035 0.00004 0.00001
Fr4 -0.00004 0.00013 -0.00022
Fr5 0.00002 0.00014 0.00008
Fr6 -0.00011 -0.00012 -0.00007
Fr7 0.00040 0.00007 0.00024
Fr8 -0.00013 -0.00013 -0.00004
Fr9 0.00018 -0.00013 0.00006
Fr10 0.00000 0.00021 -0.00076

Fr3 moved by -0.01500 0.00002 0.00020
Hg1 -0.00065 0.00073 -0.00092
Hg2 0.00071 -0.00078 0.00091
Fr1 -0.00003 -0.00026 0.00078
Fr2 0.00002 0.00010 -0.00006
Fr3 0.00066 -0.00002 0.00005
Fr4 -0.00004 0.00013 -0.00022
Fr5 0.00002 0.00014 0.00009
Fr6 -0.00012 -0.00012 -0.00007
Fr7 -0.00012 0.00011 0.00022
Fr8 -0.00013 -0.00013 -0.00004
Fr9 -0.00031 -0.00011 0.00005
Fr10 0.00000 0.00021 -0.00076

Fr3 moved by -0.00749 0.01299 0.00012
Hg1 -0.00065 0.00072 -0.00094
Hg2 0.00071 -0.00077 0.00090
Fr1 -0.00003 -0.00026 0.00078
Fr2 0.00002 0.00010 -0.00006
Fr3 0.00043 -0.00048 0.00002
Fr4 -0.00004 0.00013 -0.00022
Fr5 0.00002 0.00014 0.00009
Fr6 -0.00012 -0.00011 -0.00007
Fr7 0.00000 0.00034 0.00023
Fr8 -0.00013 -0.00013 -0.00004
Fr9 -0.00020 0.00012 0.00006
Fr10 0.00000 0.00021 -0.00076

Fr3 moved by 0.00749 -0.01299 -0.00012
Hg1 -0.00066 0.00073 -0.00093
Hg2 0.00071 -0.00078 0.00091
Fr1 -0.00003 -0.00027 0.00078
Fr2 0.00002 0.00009 -0.00006
Fr3 -0.00013 0.00050 0.00004
Fr4 -0.00004 0.00013 -0.00022
Fr5 0.00002 0.00014 0.00009
Fr6 -0.00011 -0.00012 -0.00007
Fr7 0.00029 -0.00017 0.00022
Fr8 -0.00013 -0.00013 -0.00004
Fr9 0.00007 -0.00035 0.00005
Fr10 0.00000 0.00021 -0.00076

Fr3 moved by -0.00083 -0.00065 0.01496
Hg1 -0.00066 0.00072 -0.00089
Hg2 0.00071 -0.00077 0.00093
Fr1 -0.00004 -0.00026 0.00055
Fr2 0.00002 0.00010 -0.00005
Fr3 0.00009 0.00002 -0.00515
Fr4 -0.00004 0.00013 -0.00025
Fr5 0.00002 0.00014 -0.00020
Fr6 -0.00012 -0.00012 -0.00005
Fr7 0.00018 0.00009 0.00294
Fr8 -0.00013 -0.00013 -0.00004
Fr9 -0.00003 -0.00012 0.00298
Fr10 0.00000 0.00021 -0.00074

Fr3 moved by 0.00083 0.00065 -0.01496
Hg1 -0.00065 0.00073 -0.00097
Hg2 0.00070 -0.00078 0.00089
Fr1 -0.00003 -0.00026 0.00100
Fr2 0.00002 0.00010 -0.00006
Fr3 0.00021 0.00000 0.00521
Fr4 -0.00004 0.00013 -0.00020
Fr5 0.00003 0.00014 0.00036
Fr6 -0.00011 -0.00012 -0.00009
Fr7 0.00011 0.00009 -0.00252
Fr8 -0.00013 -0.00013 -0.00004
Fr9 -0.00010 -0.00011 -0.00283
Fr10 0.00000 0.00021 -0.00077

Fr4 moved by 0.01500 -0.00002 -0.00020
Hg1 -0.00069 0.00072 -0.00091
Hg2 0.00074 -0.00078 0.00093
Fr1 -0.00002 -0.00026 0.00078
Fr2 0.00002 0.00010 -0.00006
Fr3 0.00015 0.00001 0.00003
Fr4 -0.00059 0.00014 -0.00025
Fr5 0.00002 0.00014 0.00009
Fr6 -0.00011 -0.00012 -0.00007
Fr7 0.00015 0.00009 0.00023
Fr8 0.00014 -0.00012 -0.00003
Fr9 -0.00007 -0.00012 0.00006
Fr10 0.00027 0.00019 -0.00074

Fr4 moved by -0.01500 0.00002 0.00020
Hg1 -0.00062 0.00073 -0.00093
Hg2 0.00068 -0.00077 0.00091
Fr1 -0.00004 -0.00027 0.00078
Fr2 0.00002 0.00010 -0.00006
Fr3 0.00015 0.00001 0.00003
Fr4 0.00052 0.00013 -0.00019
Fr5 0.00002 0.00014 0.00009
Fr6 -0.00012 -0.00012 -0.00007
Fr7 0.00014 0.00009 0.00023
Fr8 -0.00040 -0.00014 -0.00006
Fr9 -0.00007 -0.00012 0.00005
Fr10 -0.00028 0.00023 -0.00077

Fr4 moved by -0.00749 0.01299 0.00012
Hg1 -0.00064 0.00069 -0.00094
Hg2 0.00069 -0.00075 0.00089
Fr1 -0.00004 -0.00026 0.00078
Fr2 0.00002 0.00010 -0.00006
Fr3 0.00015 0.00001 0.00003
Fr4 0.00024 -0.00035 -0.00023
Fr5 0.00002 0.00014 0.00009
Fr6 -0.00012 -0.00012 -0.00007
Fr7 0.00014 0.00009 0.00023
Fr8 -0.00025 0.00008 -0.00004
Fr9 -0.00007 -0.00012 0.00005
Fr10 -0.00015 0.00048 -0.00075

Fr4 moved by 0.00749 -0.01299 -0.00012
Hg1 -0.00068 0.00076 -0.00093
Hg2 0.00072 -0.00081 0.00091
Fr1 -0.00003 -0.00027 0.00078
Fr2 0.00002 0.00009 -0.00006
Fr3 0.00015 0.00001 0.00003
Fr4 -0.00032 0.00061 -0.00021
Fr5 0.00002 0.00014 0.00008
Fr6 -0.00011 -0.00012 -0.00007
Fr7 0.00014 0.00009 0.00023
Fr8 -0.00001 -0.00033 -0.00005
Fr9 -0.00007 -0.00012 0.00005
Fr10 0.00015 -0.00005 -0.00075

Fr4 moved by -0.00083 -0.00065 0.01496
Hg1 -0.00067 0.00072 -0.00133
Hg2 0.00071 -0.00077 0.00048
Fr1 -0.00003 -0.00026 0.00077
Fr2 0.00001 0.00010 -0.00034
Fr3 0.00015 0.00001 0.00001
Fr4 -0.00010 0.00013 -0.00491
Fr5 0.00002 0.00014 0.00009
Fr6 -0.00011 -0.00012 -0.00005
Fr7 0.00014 0.00009 0.00027
Fr8 -0.00010 -0.00013 0.00267
Fr9 -0.00007 -0.00012 0.00005
Fr10 0.00004 0.00021 0.00228

Fr4 moved by 0.00083 0.00065 -0.01496
Hg1 -0.00065 0.00073 -0.00058
Hg2 0.00071 -0.00078 0.00129
Fr1 -0.00003 -0.00026 0.00079
Fr2 0.00002 0.00010 0.00022
Fr3 0.00015 0.00001 0.00005
Fr4 0.00002 0.00012 0.00448
Fr5 0.00002 0.00014 0.00008
Fr6 -0.00012 -0.00012 -0.00009
Fr7 0.00014 0.00009 0.00019
Fr8 -0.00017 -0.00012 -0.00280
Fr9 -0.00007 -0.00012 0.00005
Fr10 -0.00004 0.00022 -0.00374

Fr5 moved by 0.01500 -0.00002 -0.00020
Hg1 -0.00065 0.00072 -0.00093
Hg2 0.00070 -0.00077 0.00090
Fr1 -0.00003 -0.00026 0.00078
Fr2 0.00001 0.00009 -0.00006
Fr3 0.00015 0.00001 0.00003
Fr4 -0.00004 0.00013 -0.00022
Fr5 -0.00047 0.00015 0.00006
Fr6 0.00012 -0.00013 -0.00006
Fr7 0.00014 0.00009 0.00023
Fr8 -0.00013 -0.00013 -0.00004
Fr9 0.00020 -0.00011 0.00005
Fr10 0.00000 0.00021 -0.00076

Fr5 moved by -0.01500 0.00002 0.00020
Hg1 -0.00066 0.00072 -0.00094
Hg2 0.00071 -0.00078 0.00090
Fr1 -0.00003 -0.00027 0.00078
Fr2 0.00002 0.00010 -0.00006
Fr3 0.00015 0.00001 0.00003
Fr4 -0.00004 0.00013 -0.00022
Fr5 0.00051 0.00014 0.00010
Fr6 -0.00035 -0.00011 -0.00008
Fr7 0.00015 0.00009 0.00023
Fr8 -0.00013 -0.00013 -0.00004
Fr9 -0.00033 -0.00013 0.00004
Fr10 0.00000 0.00021 -0.00075

Fr5 moved by -0.00749 0.01299 0.00012
Hg1 -0.00066 0.00073 -0.00093
Hg2 0.00071 -0.00078 0.00091
Fr1 -0.00003 -0.00027 0.00078
Fr2 0.00002 0.00009 -0.00006
Fr3 0.00015 0.00001 0.00004
Fr4 -0.00004 0.00013 -0.00022
Fr5 0.00027 -0.00028 0.00008
Fr6 -0.00024 0.00011 -0.00006
Fr7 0.00014 0.00009 0.00023
Fr8 -0.00013 -0.00013 -0.00005
Fr9 -0.00019 0.00009 0.00006
Fr10 0.00000 0.00021 -0.00076

Fr5 moved by 0.00749 -0.01299 -0.00012
Hg1 -0.00065 0.00072 -0.00093
Hg2 0.00070 -0.00077 0.00091
Fr1 -0.00003 -0.00026 0.00078
Fr2 0.00002 0.00010 -0.00006
Fr3 0.00015 0.00001 0.00003
Fr4 -0.00004 0.00013 -0.00022
Fr5 -0.00023 0.00056 0.00010
Fr6 0.00002 -0.00034 -0.00007
Fr7 0.00014 0.00009 0.00023
Fr8 -0.00013 -0.00013 -0.00004
Fr9 0.00006 -0.00032 0.00004
Fr10 0.00000 0.00021 -0.00076

Fr5 moved by -0.00083 -0.00065 0.01496
Hg1 -0.00066 0.00072 -0.00091
Hg2 0.00071 -0.00077 0.00094
Fr1 -0.00003 -0.00026 0.00080
Fr2 0.00001 0.00010 -0.00034
Fr3 0.00015 0.00001 -0.00025
Fr4 -0.00004 0.00013 -0.00022
Fr5 -0.00004 0.00015 -0.00508
Fr6 -0.00008 -0.00012 0.00277
Fr7 0.00014 0.00009 0.00025
Fr8 -0.00013 -0.00013 -0.00002
Fr9 -0.00003 -0.00012 0.00289
Fr10 0.00000 0.00021 -0.00076

Fr5 moved by 0.00083 0.00065 -0.01496
Hg1 -0.00065 0.00073 -0.00090
Hg2 0.00070 -0.00078 0.00093
Fr1 -0.00003 -0.00026 0.00075
Fr2 0.00002 0.00010 0.00022
Fr3 0.00016 0.00001 0.00032
Fr4 -0.00004 0.00013 -0.00023
Fr5 0.00008 0.00013 0.00525
Fr6 -0.00015 -0.00011 -0.00286
Fr7 0.00014 0.00009 0.00021
Fr8 -0.00013 -0.00013 -0.00005
Fr9 -0.00010 -0.00011 -0.00284
Fr10 0.00000 0.00021 -0.00076

Fr6 moved by 0.01500 -0.00002 -0.00020
Hg1 -0.00066 0.00072 -0.00093
Hg2 0.00071 -0.00078 0.00091
Fr1 -0.00003 -0.00027 0.00077
Fr2 0.00028 0.00011 -0.00004
Fr3 0.00016 0.00001 0.00003
Fr4 -0.00004 0.00013 -0.00022
Fr5 0.00026 0.00013 0.00009
Fr6 -0.00060 -0.00012 -0.00009
Fr7 0.00014 0.00009 0.00023
Fr8 -0.00014 -0.00013 -0.00004
Fr9 -0.00007 -0.00012 0.00005
Fr10 0.00000 0.00021 -0.00076

Fr6 moved by -0.01500 0.00002 0.00020
Hg1 -0.00065 0.00072 -0.00092
Hg2 0.00070 -0.00077 0.00091
Fr1 -0.00003 -0.00026 0.00078
Fr2 -0.00024 0.00009 -0.00007
Fr3 0.00015 0.00001 0.00004
Fr4 -0.00004 0.00013 -0.00022
Fr5 -0.00021 0.00016 0.00007
Fr6 0.00037 -0.00012 -0.00005
Fr7 0.00014 0.00009 0.00023
Fr8 -0.00012 -0.00013 -0.00004
Fr9 -0.00006 -0.00012 0.00005
Fr10 0.00000 0.00021 -0.00076

Fr6 moved by -0.00749 0.01299 0.00012
Hg1 -0.00065 0.00072 -0.00093
Hg2 0.00070 -0.00077 0.00091
Fr1 -0.00003 -0.00026 0.00078
Fr2 -0.00010 0.00029 -0.00005
Fr3 0.00015 0.00001 0.00004
Fr4 -0.00004 0.00013 -0.00022
Fr5 -0.00011 0.00037 0.00009
Fr6 0.00013 -0.00054 -0.00008
Fr7 0.00014 0.00009 0.00023
Fr8 -0.00013 -0.00013 -0.00004
Fr9 -0.00006 -0.00012 0.00005
Fr10 0.00000 0.00021 -0.00076

Fr6 moved by 0.00749 -0.01299 -0.00012
Hg1 -0.00066 0.00073 -0.00092
Hg2 0.00071 -0.00078 0.00092
Fr1 -0.00003 -0.00027 0.00078
Fr2 0.00014 -0.00011 -0.00006
Fr3 0.00015 0.00001 0.00004
Fr4 -0.00004 0.00013 -0.00022
Fr5 0.00015 -0.00009 0.00008
Fr6 -0.00035 0.00030 -0.00006
Fr7 0.00014 0.00009 0.00023
Fr8 -0.00014 -0.00012 -0.00004
Fr9 -0.00007 -0.00011 0.00005
Fr10 0.00000 0.00021 -0.00076

Fr6 moved by -0.00083 -0.00065 0.01496
Hg1 -0.00065 0.00073 -0.00094
Hg2 0.00070 -0.00078 0.00090
Fr1 -0.00003 -0.00026 0.00078
Fr2 0.00005 0.00009 0.00283
Fr3 0.00015 0.00001 0.00005
Fr4 -0.00004 0.00013 -0.00020
Fr5 0.00006 0.00014 0.00288
Fr6 -0.00018 -0.00011 -0.00523
Fr7 0.00014 0.00009 0.00023
Fr8 -0.00014 -0.00013 -0.00032
Fr9 -0.00007 -0.00012 -0.00023
Fr10 0.00000 0.00021 -0.00073

Fr6 moved by 0.00083 0.00065 -0.01496
Hg1 -0.00066 0.00072 -0.00092
Hg2 0.00071 -0.00077 0.00092
Fr1 -0.00003 -0.00026 0.00077
Fr2 -0.00002 0.00010 -0.00290
Fr3 0.00015 0.00001 0.00002
Fr4 -0.00004 0.00013 -0.00024
Fr5 -0.00001 0.00015 -0.00274
Fr6 -0.00005 -0.00013 0.00509
Fr7 0.00014 0.00009 0.00023
Fr8 -0.00013 -0.00013 0.00024
Fr9 -0.00006 -0.00012 0.00033
Fr10 0.00000 0.00021 -0.00078

Fr7 moved by 0.01500 -0.00002 -0.00020
Hg1 -0.00069 0.00072 -0.00094
Hg2 0.00074 -0.00077 0.00090
Fr1 0.00026 -0.00025 0.00080
Fr2 0.00002 0.00009 -0.00006
Fr3 0.00041 -0.00001 0.00005
Fr4 -0.00004 0.00013 -0.00022
Fr5 0.00002 0.00014 0.00008
Fr6 -0.00012 -0.00012 -0.00007
Fr7 -0.00042 0.00010 0.00019
Fr8 -0.00013 -0.00013 -0.00004
Fr9 -0.00006 -0.00011 0.00006
Fr10 0.00001 0.00021 -0.00076

Fr7 moved by -0.01500 0.00002 0.00020
Hg1 -0.00062 0.00072 -0.00090
Hg2 0.00068 -0.00078 0.00094
Fr1 -0.00033 -0.00028 0.00075
Fr2 0.00002 0.00010 -0.00006
Fr3 -0.00011 0.00003 0.00002
Fr4 -0.00004 0.00013 -0.00022
Fr5 0.00003 0.00014 0.00009
Fr6 -0.00011 -0.00012 -0.00007
Fr7 0.00070 0.00009 0.00026
Fr8 -0.00013 -0.00013 -0.00004
Fr9 -0.00007 -0.00012 0.00005
Fr10 -0.00001 0.00021 -0.00076

Fr7 moved by -0.00749 0.01299 0.00012
Hg1 -0.00064 0.00069 -0.00092
Hg2 0.00069 -0.00075 0.00092
Fr1 -0.00017 -0.00003 0.00078
Fr2 0.00002 0.00010 -0.00006
Fr3 0.00001 0.00027 0.00004
Fr4 -0.00004 0.00013 -0.00023
Fr5 0.00002 0.00014 0.00009
Fr6 -0.00011 -0.00012 -0.00007
Fr7 0.00042 -0.00040 0.00023
Fr8 -0.00013 -0.00013 -0.00004
Fr9 -0.00007 -0.00012 0.00005
Fr10 -0.00001 0.00022 -0.00076

Fr7 moved by 0.00749 -0.01299 -0.00012
Hg1 -0.00068 0.00076 -0.00090
Hg2 0.00072 -0.00080 0.00094
Fr1 0.00010 -0.00049 0.00076
Fr2 0.00002 0.00009 -0.00006
Fr3 0.00030 -0.00025 0.00003
Fr4 -0.00004 0.00013 -0.00023
Fr5 0.00002 0.00014 0.00009
Fr6 -0.00012 -0.00012 -0.00007
Fr7 -0.00014 0.00057 0.00024
Fr8 -0.00013 -0.00013 -0.00004
Fr9 -0.00006 -0.00012 0.00006
Fr10 0.00000 0.00020 -0.00076

Fr7 moved by -0.00083 -0.00065 0.01496
Hg1 -0.00066 0.00072 -0.00133
Hg2 0.00070 -0.00077 0.00049
Fr1 0.00001 -0.00026 0.00376
Fr2 0.00002 0.00009 -0.00007
Fr3 0.00019 0.00000 0.00279
Fr4 -0.00004 0.00013 -0.00018
Fr5 0.00002 0.00014 0.00011
Fr6 -0.00011 -0.00012 -0.00007
Fr7 0.00008 0.00009 -0.00447
Fr8 -0.00013 -0.00013 -0.00007
Fr9 -0.00007 -0.00011 -0.00022
Fr10 0.00000 0.00021 -0.00076

Fr7 moved by 0.00083 0.00065 -0.01496
Hg1 -0.00065 0.00073 -0.00055
Hg2 0.00071 -0.00078 0.00131
Fr1 -0.00008 -0.00026 -0.00226
Fr2 0.00002 0.00010 -0.00006
Fr3 0.00012 0.00001 -0.00267
Fr4 -0.00004 0.00013 -0.00026
Fr5 0.00002 0.00014 0.00006
Fr6 -0.00012 -0.00012 -0.00008
Fr7 0.00020 0.00008 0.00493
Fr8 -0.00013 -0.00013 -0.00002
Fr9 -0.00006 -0.00012 0.00032
Fr10 0.00000 0.00021 -0.00075

Fr8 moved by 0.01500 -0.00002 -0.00020
Hg1 -0.00067 0.00073 -0.00095
Hg2 0.00072 -0.00078 0.00089
Fr1 -0.00003 -0.00027 0.00078
Fr2 0.00026 0.00008 -0.00005
Fr3 0.00015 0.00001 0.00003
Fr4 0.00023 0.00014 -0.00020
Fr5 0.00002 0.00014 0.00009
Fr6 -0.00012 -0.00012 -0.00007
Fr7 0.00014 0.00009 0.00023
Fr8 -0.00063 -0.00013 -0.00007
Fr9 -0.00006 -0.00012 0.00005
Fr10 0.00000 0.00021 -0.00075

Fr8 moved by -0.01500 0.00002 0.00020
Hg1 -0.00064 0.00072 -0.00093
Hg2 0.00070 -0.00078 0.00090
Fr1 -0.00003 -0.00026 0.00078
Fr2 -0.00022 0.00011 -0.00007
Fr3 0.00015 0.00001 0.00004
Fr4 -0.00031 0.00012 -0.00023
Fr5 0.00002 0.00014 0.00008
Fr6 -0.00011 -0.00012 -0.00007
Fr7 0.00014 0.00009 0.00022
Fr8 0.00037 -0.00013 -0.00001
Fr9 -0.00007 -0.00012 0.00005
Fr10 0.00000 0.00021 -0.00076

Fr8 moved by -0.00749 0.01299 0.00012
Hg1 -0.00065 0.00071 -0.00096
Hg2 0.00070 -0.00077 0.00088
Fr1 -0.00003 -0.00026 0.00078
Fr2 -0.00011 0.00032 -0.00006
Fr3 0.00015 0.00001 0.00003
Fr4 -0.00016 0.00033 -0.00021
Fr5 0.00002 0.00014 0.00008
Fr6 -0.00011 -0.00012 -0.00007
Fr7 0.00014 0.00009 0.00023
Fr8 0.00012 -0.00055 -0.00005
Fr9 -0.00007 -0.00011 0.00005
Fr10 0.00000 0.00021 -0.00076

Fr8 moved by 0.00749 -0.01299 -0.00012
Hg1 -0.00066 0.00074 -0.00095
Hg2 0.00071 -0.00078 0.00088
Fr1 -0.00003 -0.00027 0.00078
Fr2 0.00015 -0.00014 -0.00007
Fr3 0.00015 0.00001 0.00003
Fr4 0.00008 -0.00008 -0.00022
Fr5 0.00002 0.00014 0.00008
Fr6 -0.00012 -0.00011 -0.00007
Fr7 0.00014 0.00009 0.00023
Fr8 -0.00038 0.00030 -0.00003
Fr9 -0.00006 -0.00012 0.00005
Fr10 0.00000 0.00022 -0.00076

Fr8 moved by -0.00083 -0.00065 0.01496
Hg1 -0.00065 0.00073 -0.00090
Hg2 0.00070 -0.00078 0.00092
Fr1 -0.00003 -0.00027 0.00080
Fr2 0.00006 0.00009 0.00283
Fr3 0.00015 0.00001 0.00003
Fr4 0.00000 0.00013 0.00254
Fr5 0.00002 0.00014 0.00010
Fr6 -0.00012 -0.00012 -0.00035
Fr7 0.00014 0.00009 0.00020
Fr8 -0.00020 -0.00012 -0.00522
Fr9 -0.00007 -0.00012 0.00006
Fr10 0.00000 0.00021 -0.00099

Fr8 moved by 0.00083 0.00065 -0.01496
Hg1 -0.00066 0.00072 -0.00097
Hg2 0.00071 -0.00077 0.00088
Fr1 -0.00003 -0.00026 0.00076
Fr2 -0.00002 0.00010 -0.00300
Fr3 0.00015 0.00001 0.00003
Fr4 -0.00007 0.00013 -0.00293
Fr5 0.00002 0.00014 0.00007
Fr6 -0.00011 -0.00012 0.00021
Fr7 0.00014 0.00009 0.00025
Fr8 -0.00007 -0.00013 0.00515
Fr9 -0.00007 -0.00012 0.00004
Fr10 0.00000 0.00021 -0.00053

Fr9 moved by 0.01500 -0.00002 -0.00020
Hg1 -0.00066 0.00072 -0.00090
Hg2 0.00071 -0.00078 0.00095
Fr1 -0.00004 -0.00026 0.00077
Fr2 0.00002 0.00010 -0.00006
Fr3 0.00039 0.00000 0.00004
Fr4 -0.00004 0.00013 -0.00022
Fr5 0.00029 0.00015 0.00010
Fr6 -0.00012 -0.00012 -0.00007
Fr7 0.00015 0.00009 0.00023
Fr8 -0.00013 -0.00013 -0.00004
Fr9 -0.00057 -0.00012 0.00004
Fr10 0.00000 0.00021 -0.00076

Fr9 moved by -0.01500 0.00002 0.00020
Hg1 -0.00065 0.00072 -0.00093
Hg2 0.00070 -0.00077 0.00091
Fr1 -0.00003 -0.00026 0.00078
Fr2 0.00002 0.00009 -0.00006
Fr3 -0.00009 0.00003 0.00003
Fr4 -0.00004 0.00013 -0.00022
Fr5 -0.00024 0.00013 0.00008
Fr6 -0.00011 -0.00012 -0.00007
Fr7 0.00014 0.00009 0.00023
Fr8 -0.00013 -0.00013 -0.00004
Fr9 0.00044 -0.00012 0.00007
Fr10 0.00000 0.00021 -0.00076

Fr9 moved by -0.00749 0.01299 0.00012
Hg1 -0.00066 0.00072 -0.00093
Hg2 0.00071 -0.00077 0.00091
Fr1 -0.00003 -0.00026 0.00078
Fr2 0.00002 0.00009 -0.00006
Fr3 0.00002 0.00024 0.00004
Fr4 -0.00004 0.00013 -0.00023
Fr5 -0.00010 0.00034 0.00010
Fr6 -0.00011 -0.00012 -0.00007
Fr7 0.00014 0.00009 0.00023
Fr8 -0.00013 -0.00012 -0.00004
Fr9 0.00019 -0.00055 0.00004
Fr10 0.00000 0.00021 -0.00076

Fr9 moved by 0.00749 -0.01299 -0.00012
Hg1 -0.00066 0.00073 -0.00096
Hg2 0.00071 -0.00078 0.00088
Fr1 -0.00003 -0.00026 0.00078
Fr2 0.00002 0.00010 -0.00006
Fr3 0.00028 -0.00023 0.00002
Fr4 -0.00004 0.00013 -0.00022
Fr5 0.00014 -0.00006 0.00008
Fr6 -0.00012 -0.00011 -0.00008
Fr7 0.00014 0.00009 0.00023
Fr8 -0.00013 -0.00013 -0.00004
Fr9 -0.00032 0.00032 0.00006
Fr10 0.00000 0.00021 -0.00076

Fr9 moved by -0.00083 -0.00065 0.01496
Hg1 -0.00065 0.00073 -0.00091
Hg2 0.00070 -0.00078 0.00093
Fr1 -0.00003 -0.00026 0.00075
Fr2 0.00002 0.00010 -0.00004
Fr3 0.00019 0.00001 0.00292
Fr4 -0.00004 0.00013 -0.00022
Fr5 0.00005 0.00014 0.00297
Fr6 -0.00012 -0.00012 -0.00036
Fr7 0.00014 0.00009 -0.00004
Fr8 -0.00013 -0.00013 -0.00004
Fr9 -0.00013 -0.00011 -0.00517
Fr10 0.00000 0.00021 -0.00078

Fr9 moved by 0.00083 0.00065 -0.01496
Hg1 -0.00066 0.00072 -0.00095
Hg2 0.00071 -0.00077 0.00090
Fr1 -0.00003 -0.00026 0.00080
Fr2 0.00002 0.00009 -0.00008
Fr3 0.00012 0.00001 -0.00290
Fr4 -0.00004 0.00013 -0.00022
Fr5 -0.00001 0.00014 -0.00276
Fr6 -0.00011 -0.00012 0.00021
Fr7 0.00015 0.00009 0.00051
Fr8 -0.00013 -0.00013 -0.00005
Fr9 -0.00001 -0.00012 0.00528
Fr10 0.00000 0.00021 -0.00074

Fr10 moved by 0.01500 -0.00002 -0.00020
Hg1 0.00435 0.00066 -0.00091
Hg2 0.00572 -0.00067 0.00096
Fr1 -0.00064 -0.00027 0.00080
Fr2 0.00002 0.00010 -0.00006
Fr3 0.00015 0.00001 0.00003
Fr4 0.00024 0.00011 -0.00020
Fr5 0.00002 0.00014 0.00009
Fr6 -0.00011 -0.00012 -0.00007
Fr7 0.00015 0.00009 0.00023
Fr8 -0.00013 -0.00013 -0.00004
Fr9 -0.00007 -0.00012 0.00005
Fr10 -0.00970 0.00020 -0.00085

Fr10 moved by -0.01500 0.00002 0.00020
Hg1 -0.00566 0.00067 -0.00079
Hg2 -0.00431 -0.00076 0.00101
Fr1 0.00058 -0.00025 0.00073
Fr2 0.00002 0.00010 -0.00007
Fr3 0.00015 0.00001 0.00004
Fr4 -0.00031 0.00015 -0.00025
Fr5 0.00002 0.00014 0.00008
Fr6 -0.00012 -0.00012 -0.00007
Fr7 0.00013 0.00009 0.00024
Fr8 -0.00013 -0.00013 -0.00004
Fr9 -0.00007 -0.00012 0.00005
Fr10 0.00969 0.00022 -0.00095

Fr10 moved by -0.00749 0.01299 0.00012
Hg1 -0.00310 0.00510 -0.00084
Hg2 -0.00181 0.00348 0.00098
Fr1 0.00026 -0.00078 0.00076
Fr2 0.00002 0.00010 -0.00006
Fr3 0.00015 0.00001 0.00004
Fr4 -0.00019 0.00039 -0.00022
Fr5 0.00002 0.00014 0.00008
Fr6 -0.00012 -0.00012 -0.00007
Fr7 0.00014 0.00010 0.00023
Fr8 -0.00013 -0.00013 -0.00004
Fr9 -0.00007 -0.00012 0.00005
Fr10 0.00482 -0.00817 -0.00098

Fr10 moved by 0.00749 -0.01299 -0.00012
Hg1 0.00190 -0.00359 -0.00088
Hg2 0.00312 -0.00509 0.00097
Fr1 -0.00033 0.00025 0.00077
Fr2 0.00002 0.00009 -0.00006
Fr3 0.00015 0.00001 0.00003
Fr4 0.00011 -0.00014 -0.00023
Fr5 0.00002 0.00014 0.00009
Fr6 -0.00011 -0.00012 -0.00007
Fr7 0.00015 0.00008 0.00023
Fr8 -0.00013 -0.00012 -0.00004
Fr9 -0.00007 -0.00012 0.00005
Fr10 -0.00482 0.00860 -0.00083

Fr10 moved by -0.00083 -0.00065 0.01496
Hg1 -0.00095 0.00049 0.00589
Hg2 0.00050 -0.00098 0.00774
Fr1 0.00009 -0.00023 0.00474
Fr2 0.00002 0.00009 -0.00009
Fr3 0.00015 0.00001 0.00006
Fr4 0.00000 0.00012 0.00276
Fr5 0.00002 0.00014 0.00008
Fr6 -0.00011 -0.00012 -0.00004
Fr7 0.00014 0.00009 0.00022
Fr8 -0.00013 -0.00013 -0.00026
Fr9 -0.00006 -0.00012 0.00003
Fr10 0.00034 0.00063 -0.02114

Fr10 moved by 0.00083 0.00065 -0.01496
Hg1 -0.00038 0.00094 -0.00761
Hg2 0.00090 -0.00058 -0.00579
Fr1 -0.00015 -0.00030 -0.00311
Fr2 0.00002 0.00010 -0.00004
Fr3 0.00015 0.00001 0.00001
Fr4 -0.00008 0.00013 -0.00326
Fr5 0.00002 0.00014 0.00009
Fr6 -0.00012 -0.00012 -0.00010
Fr7 0.00015 0.00009 0.00024
Fr8 -0.00013 -0.00013 0.00019
Fr9 -0.00007 -0.00012 0.00007
Fr10 -0.00031 -0.00018 0.01931
```

### The stretched cell

Its vectors, as rows in Å, are:

```
 5.3926  -0.0053  -0.0747
-2.6967   4.6748   0.0441
-2.5078  -1.9491  44.7680
```

It returned this stress in GPa, positive in tension:

```
 0.0299   0.0006   0.0000
 0.0006   0.0294  -0.0006
 0.0000  -0.0006   0.0260
```

So its pressure is -0.0308 GPa from the relaxed cell's 0.0023, at a volume +1.20% from it. The largest force left on an atom is 1.3 meV/Å. Its displaced cells returned these forces in eV/Å, with the shifts in Å:

```
at rest
Hg1 -0.00013 0.00098 -0.00074
Hg2 0.00018 -0.00102 0.00080
Fr1 0.00014 -0.00016 0.00006
Fr2 0.00001 0.00010 0.00003
Fr3 0.00014 0.00001 0.00011
Fr4 -0.00007 0.00011 -0.00010
Fr5 0.00002 0.00014 -0.00006
Fr6 -0.00011 -0.00012 0.00004
Fr7 0.00016 0.00010 0.00008
Fr8 -0.00013 -0.00013 -0.00007
Fr9 -0.00006 -0.00012 0.00000
Fr10 -0.00016 0.00011 -0.00012

Hg1 moved by 0.01500 -0.00001 -0.00021
Hg1 -0.02724 0.00140 -0.00035
Hg2 0.01768 -0.00161 0.00045
Fr1 0.00502 -0.00004 0.00014
Fr2 0.00001 0.00010 0.00003
Fr3 0.00014 0.00001 0.00010
Fr4 -0.00011 0.00011 -0.00011
Fr5 0.00002 0.00014 -0.00007
Fr6 -0.00011 -0.00012 0.00004
Fr7 0.00012 0.00010 0.00008
Fr8 -0.00014 -0.00013 -0.00006
Fr9 -0.00006 -0.00012 0.00000
Fr10 0.00468 0.00017 -0.00028

Hg1 moved by -0.01500 0.00001 0.00021
Hg1 0.02697 0.00116 -0.00116
Hg2 -0.01728 -0.00129 0.00111
Fr1 -0.00473 -0.00014 0.00012
Fr2 0.00001 0.00010 0.00004
Fr3 0.00015 0.00001 0.00011
Fr4 -0.00003 0.00011 -0.00009
Fr5 0.00001 0.00014 -0.00006
Fr6 -0.00011 -0.00012 0.00004
Fr7 0.00020 0.00010 0.00008
Fr8 -0.00012 -0.00013 -0.00007
Fr9 -0.00005 -0.00012 0.00000
Fr10 -0.00500 0.00019 -0.00010

Hg1 moved by -0.00749 0.01299 0.00012
Hg1 0.01324 -0.02275 -0.00099
Hg2 -0.00830 0.01449 0.00090
Fr1 -0.00230 0.00397 0.00017
Fr2 0.00001 0.00010 0.00003
Fr3 0.00014 0.00001 0.00010
Fr4 -0.00005 0.00007 -0.00010
Fr5 0.00002 0.00014 -0.00007
Fr6 -0.00011 -0.00013 0.00004
Fr7 0.00018 0.00006 0.00008
Fr8 -0.00013 -0.00014 -0.00006
Fr9 -0.00006 -0.00012 -0.00001
Fr10 -0.00265 0.00429 -0.00014

Hg1 moved by 0.00749 -0.01299 -0.00012
Hg1 -0.01401 0.02442 -0.00054
Hg2 0.00941 -0.01611 0.00063
Fr1 0.00248 -0.00434 0.00011
Fr2 0.00001 0.00009 0.00003
Fr3 0.00014 0.00002 0.00010
Fr4 -0.00009 0.00014 -0.00010
Fr5 0.00002 0.00014 -0.00006
Fr6 -0.00011 -0.00012 0.00004
Fr7 0.00014 0.00013 0.00008
Fr8 -0.00014 -0.00012 -0.00007
Fr9 -0.00006 -0.00012 0.00000
Fr10 0.00220 -0.00413 -0.00024

Hg1 moved by -0.00084 -0.00065 0.01496
Hg1 0.00154 0.00217 -0.01935
Hg2 -0.00102 -0.00181 0.00709
Fr1 -0.00007 -0.00036 0.00661
Fr2 0.00001 0.00010 0.00005
Fr3 0.00014 0.00001 0.00012
Fr4 -0.00007 0.00011 -0.00044
Fr5 0.00002 0.00014 -0.00008
Fr6 -0.00011 -0.00012 0.00004
Fr7 0.00016 0.00010 -0.00028
Fr8 -0.00013 -0.00013 -0.00005
Fr9 -0.00006 -0.00012 0.00002
Fr10 -0.00040 -0.00009 0.00627

Hg1 moved by 0.00084 0.00065 -0.01496
Hg1 -0.00179 -0.00021 0.01784
Hg2 0.00139 -0.00024 -0.00552
Fr1 0.00035 0.00004 -0.00634
Fr2 0.00001 0.00009 0.00002
Fr3 0.00014 0.00001 0.00009
Fr4 -0.00007 0.00010 0.00025
Fr5 0.00002 0.00014 -0.00006
Fr6 -0.00011 -0.00012 0.00005
Fr7 0.00017 0.00010 0.00043
Fr8 -0.00013 -0.00013 -0.00008
Fr9 -0.00006 -0.00012 -0.00002
Fr10 0.00009 0.00032 -0.00665

Hg2 moved by 0.01500 -0.00001 -0.00021
Hg1 0.01734 0.00125 -0.00109
Hg2 -0.02704 -0.00120 0.00118
Fr1 0.00497 -0.00023 0.00003
Fr2 0.00001 0.00010 0.00003
Fr3 0.00014 0.00001 0.00011
Fr4 -0.00004 0.00011 -0.00009
Fr5 0.00001 0.00014 -0.00006
Fr6 -0.00011 -0.00012 0.00004
Fr7 0.00019 0.00010 0.00008
Fr8 -0.00012 -0.00013 -0.00007
Fr9 -0.00005 -0.00012 -0.00001
Fr10 0.00470 0.00009 -0.00019

Hg2 moved by -0.01500 0.00001 0.00021
Hg1 -0.01762 0.00156 -0.00039
Hg2 0.02743 -0.00143 0.00041
Fr1 -0.00468 -0.00021 0.00024
Fr2 0.00001 0.00010 0.00003
Fr3 0.00014 0.00001 0.00010
Fr4 -0.00010 0.00011 -0.00011
Fr5 0.00002 0.00014 -0.00006
Fr6 -0.00011 -0.00012 0.00004
Fr7 0.00013 0.00010 0.00008
Fr8 -0.00014 -0.00013 -0.00005
Fr9 -0.00006 -0.00012 0.00000
Fr10 -0.00503 0.00000 -0.00020

Hg2 moved by -0.00749 0.01299 0.00012
Hg1 -0.00936 0.01607 -0.00060
Hg2 0.01413 -0.02458 0.00056
Fr1 -0.00221 0.00407 0.00019
Fr2 0.00001 0.00009 0.00003
Fr3 0.00014 0.00001 0.00010
Fr4 -0.00009 0.00013 -0.00009
Fr5 0.00002 0.00014 -0.00007
Fr6 -0.00011 -0.00012 0.00004
Fr7 0.00015 0.00012 0.00008
Fr8 -0.00014 -0.00012 -0.00006
Fr9 -0.00006 -0.00012 0.00000
Fr10 -0.00249 0.00429 -0.00018

Hg2 moved by 0.00749 -0.01299 -0.00012
Hg1 0.00836 -0.01453 -0.00087
Hg2 -0.01325 0.02282 0.00102
Fr1 0.00262 -0.00432 0.00009
Fr2 0.00001 0.00010 0.00003
Fr3 0.00014 0.00001 0.00011
Fr4 -0.00005 0.00008 -0.00011
Fr5 0.00002 0.00014 -0.00007
Fr6 -0.00011 -0.00013 0.00004
Fr7 0.00018 0.00007 0.00009
Fr8 -0.00013 -0.00013 -0.00006
Fr9 -0.00006 -0.00012 0.00000
Fr10 0.00228 -0.00400 -0.00022

Hg2 moved by -0.00084 -0.00065 0.01496
Hg1 -0.00133 0.00020 0.00554
Hg2 0.00186 0.00017 -0.01774
Fr1 -0.00011 -0.00037 0.00660
Fr2 0.00001 0.00010 0.00005
Fr3 0.00014 0.00001 0.00010
Fr4 -0.00008 0.00011 -0.00047
Fr5 0.00002 0.00014 -0.00007
Fr6 -0.00011 -0.00012 0.00003
Fr7 0.00015 0.00010 -0.00030
Fr8 -0.00013 -0.00013 -0.00006
Fr9 -0.00006 -0.00012 0.00001
Fr10 -0.00037 -0.00009 0.00628

Hg2 moved by 0.00084 0.00065 -0.01496
Hg1 0.00108 0.00177 -0.00707
Hg2 -0.00149 -0.00222 0.01928
Fr1 0.00038 0.00004 -0.00632
Fr2 0.00001 0.00010 0.00001
Fr3 0.00014 0.00001 0.00011
Fr4 -0.00006 0.00011 0.00029
Fr5 0.00002 0.00014 -0.00006
Fr6 -0.00011 -0.00012 0.00005
Fr7 0.00017 0.00010 0.00045
Fr8 -0.00014 -0.00013 -0.00007
Fr9 -0.00006 -0.00012 -0.00002
Fr10 0.00006 0.00033 -0.00666

Fr1 moved by 0.01500 -0.00001 -0.00021
Hg1 0.00475 0.00098 -0.00089
Hg2 0.00501 -0.00097 0.00061
Fr1 -0.00924 -0.00021 0.00024
Fr2 0.00001 0.00010 0.00003
Fr3 0.00014 0.00001 0.00010
Fr4 -0.00006 0.00011 -0.00010
Fr5 0.00002 0.00014 -0.00007
Fr6 -0.00011 -0.00012 0.00004
Fr7 0.00044 0.00012 0.00011
Fr8 -0.00013 -0.00013 -0.00006
Fr9 -0.00006 -0.00012 -0.00001
Fr10 -0.00076 0.00010 -0.00008

Fr1 moved by -0.01500 0.00001 0.00021
Hg1 -0.00500 0.00087 -0.00081
Hg2 -0.00464 -0.00095 0.00076
Fr1 0.00954 -0.00011 0.00016
Fr2 0.00001 0.00010 0.00003
Fr3 0.00014 0.00001 0.00011
Fr4 -0.00008 0.00011 -0.00010
Fr5 0.00002 0.00014 -0.00007
Fr6 -0.00011 -0.00012 0.00004
Fr7 -0.00011 0.00008 0.00006
Fr8 -0.00013 -0.00013 -0.00006
Fr9 -0.00006 -0.00012 -0.00001
Fr10 0.00043 0.00012 -0.00013

Fr1 moved by -0.00749 0.01299 0.00012
Hg1 -0.00247 0.00517 -0.00078
Hg2 -0.00228 0.00314 0.00077
Fr1 0.00479 -0.00822 0.00012
Fr2 0.00001 0.00010 0.00003
Fr3 0.00014 0.00001 0.00010
Fr4 -0.00007 0.00011 -0.00010
Fr5 0.00002 0.00014 -0.00006
Fr6 -0.00011 -0.00012 0.00004
Fr7 0.00004 0.00030 0.00008
Fr8 -0.00013 -0.00013 -0.00006
Fr9 -0.00006 -0.00012 0.00000
Fr10 0.00013 -0.00039 -0.00011

Fr1 moved by 0.00749 -0.01299 -0.00012
Hg1 0.00231 -0.00314 -0.00085
Hg2 0.00255 -0.00525 0.00067
Fr1 -0.00449 0.00791 0.00028
Fr2 0.00001 0.00010 0.00003
Fr3 0.00014 0.00001 0.00011
Fr4 -0.00007 0.00010 -0.00010
Fr5 0.00002 0.00014 -0.00007
Fr6 -0.00011 -0.00012 0.00004
Fr7 0.00028 -0.00011 0.00008
Fr8 -0.00013 -0.00013 -0.00006
Fr9 -0.00006 -0.00012 0.00000
Fr10 -0.00045 0.00061 -0.00010

Fr1 moved by -0.00084 -0.00065 0.01496
Hg1 -0.00029 0.00081 0.00565
Hg2 -0.00009 -0.00124 0.00717
Fr1 0.00042 0.00020 -0.01919
Fr2 0.00001 0.00010 0.00001
Fr3 0.00014 0.00001 -0.00009
Fr4 -0.00007 0.00011 -0.00012
Fr5 0.00002 0.00014 -0.00004
Fr6 -0.00011 -0.00012 0.00004
Fr7 0.00021 0.00010 0.00286
Fr8 -0.00013 -0.00013 -0.00004
Fr9 -0.00006 -0.00012 -0.00002
Fr10 -0.00005 0.00014 0.00376

Fr1 moved by 0.00084 0.00065 -0.01496
Hg1 0.00005 0.00117 -0.00727
Hg2 0.00048 -0.00079 -0.00572
Fr1 -0.00017 -0.00054 0.01961
Fr2 0.00001 0.00010 0.00006
Fr3 0.00014 0.00001 0.00029
Fr4 -0.00007 0.00011 -0.00008
Fr5 0.00002 0.00014 -0.00009
Fr6 -0.00011 -0.00012 0.00003
Fr7 0.00012 0.00010 -0.00265
Fr8 -0.00013 -0.00013 -0.00009
Fr9 -0.00006 -0.00012 0.00003
Fr10 -0.00028 0.00008 -0.00407

Fr2 moved by 0.01500 -0.00001 -0.00021
Hg1 -0.00012 0.00098 -0.00074
Hg2 0.00018 -0.00102 0.00079
Fr1 0.00014 -0.00016 0.00006
Fr2 -0.00045 0.00010 0.00001
Fr3 0.00014 0.00001 0.00010
Fr4 -0.00007 0.00011 -0.00010
Fr5 0.00001 0.00014 -0.00006
Fr6 0.00013 -0.00011 0.00005
Fr7 0.00016 0.00010 0.00008
Fr8 0.00008 -0.00015 -0.00005
Fr9 -0.00006 -0.00012 0.00000
Fr10 -0.00016 0.00011 -0.00012

Fr2 moved by -0.01500 0.00001 0.00021
Hg1 -0.00013 0.00098 -0.00075
Hg2 0.00019 -0.00102 0.00079
Fr1 0.00014 -0.00016 0.00006
Fr2 0.00047 0.00010 0.00006
Fr3 0.00014 0.00001 0.00010
Fr4 -0.00007 0.00011 -0.00010
Fr5 0.00002 0.00014 -0.00006
Fr6 -0.00035 -0.00014 0.00003
Fr7 0.00016 0.00010 0.00008
Fr8 -0.00035 -0.00011 -0.00007
Fr9 -0.00006 -0.00012 0.00000
Fr10 -0.00016 0.00011 -0.00011

Fr2 moved by -0.00749 0.01299 0.00012
Hg1 -0.00013 0.00099 -0.00077
Hg2 0.00019 -0.00103 0.00077
Fr1 0.00014 -0.00016 0.00006
Fr2 0.00024 -0.00030 0.00002
Fr3 0.00014 0.00001 0.00010
Fr4 -0.00007 0.00011 -0.00010
Fr5 0.00002 0.00014 -0.00007
Fr6 -0.00022 0.00006 0.00004
Fr7 0.00016 0.00010 0.00008
Fr8 -0.00025 0.00009 -0.00005
Fr9 -0.00006 -0.00012 0.00000
Fr10 -0.00016 0.00011 -0.00011

Fr2 moved by 0.00749 -0.01299 -0.00012
Hg1 -0.00013 0.00098 -0.00076
Hg2 0.00018 -0.00102 0.00077
Fr1 0.00014 -0.00016 0.00006
Fr2 -0.00022 0.00049 0.00005
Fr3 0.00014 0.00001 0.00010
Fr4 -0.00007 0.00010 -0.00010
Fr5 0.00002 0.00014 -0.00007
Fr6 0.00000 -0.00030 0.00004
Fr7 0.00016 0.00010 0.00008
Fr8 -0.00001 -0.00034 -0.00006
Fr9 -0.00006 -0.00012 -0.00001
Fr10 -0.00016 0.00011 -0.00012

Fr2 moved by -0.00084 -0.00065 0.01496
Hg1 -0.00013 0.00098 -0.00074
Hg2 0.00019 -0.00102 0.00080
Fr1 0.00014 -0.00016 0.00004
Fr2 -0.00005 0.00010 -0.00477
Fr3 0.00014 0.00001 0.00011
Fr4 -0.00008 0.00011 -0.00036
Fr5 0.00001 0.00014 -0.00032
Fr6 -0.00007 -0.00012 0.00265
Fr7 0.00016 0.00010 0.00008
Fr8 -0.00009 -0.00013 0.00263
Fr9 -0.00006 -0.00012 0.00002
Fr10 -0.00016 0.00011 -0.00014

Fr2 moved by 0.00084 0.00065 -0.01496
Hg1 -0.00012 0.00099 -0.00077
Hg2 0.00018 -0.00103 0.00076
Fr1 0.00014 -0.00016 0.00007
Fr2 0.00008 0.00009 0.00484
Fr3 0.00014 0.00001 0.00011
Fr4 -0.00007 0.00011 0.00016
Fr5 0.00002 0.00014 0.00019
Fr6 -0.00015 -0.00012 -0.00262
Fr7 0.00016 0.00010 0.00009
Fr8 -0.00017 -0.00013 -0.00272
Fr9 -0.00006 -0.00012 -0.00002
Fr10 -0.00016 0.00011 -0.00009

Fr3 moved by 0.01500 -0.00001 -0.00021
Hg1 -0.00013 0.00098 -0.00076
Hg2 0.00018 -0.00102 0.00078
Fr1 0.00014 -0.00016 0.00006
Fr2 0.00001 0.00010 0.00003
Fr3 -0.00033 0.00005 0.00008
Fr4 -0.00007 0.00011 -0.00010
Fr5 0.00002 0.00014 -0.00006
Fr6 -0.00011 -0.00012 0.00004
Fr7 0.00040 0.00008 0.00010
Fr8 -0.00013 -0.00013 -0.00007
Fr9 0.00017 -0.00014 0.00001
Fr10 -0.00016 0.00011 -0.00011

Fr3 moved by -0.01500 0.00001 0.00021
Hg1 -0.00012 0.00098 -0.00073
Hg2 0.00018 -0.00102 0.00081
Fr1 0.00014 -0.00016 0.00006
Fr2 0.00001 0.00010 0.00003
Fr3 0.00061 -0.00002 0.00013
Fr4 -0.00007 0.00011 -0.00010
Fr5 0.00002 0.00014 -0.00007
Fr6 -0.00012 -0.00012 0.00004
Fr7 -0.00008 0.00012 0.00007
Fr8 -0.00013 -0.00013 -0.00006
Fr9 -0.00028 -0.00011 -0.00001
Fr10 -0.00016 0.00011 -0.00011

Fr3 moved by -0.00749 0.01299 0.00012
Hg1 -0.00012 0.00098 -0.00075
Hg2 0.00018 -0.00102 0.00078
Fr1 0.00014 -0.00015 0.00006
Fr2 0.00001 0.00010 0.00004
Fr3 0.00041 -0.00046 0.00009
Fr4 -0.00007 0.00011 -0.00010
Fr5 0.00002 0.00014 -0.00006
Fr6 -0.00011 -0.00012 0.00004
Fr7 0.00002 0.00034 0.00008
Fr8 -0.00013 -0.00013 -0.00006
Fr9 -0.00018 0.00010 0.00000
Fr10 -0.00016 0.00011 -0.00012

Fr3 moved by 0.00749 -0.01299 -0.00012
Hg1 -0.00013 0.00099 -0.00077
Hg2 0.00018 -0.00102 0.00076
Fr1 0.00014 -0.00016 0.00007
Fr2 0.00001 0.00010 0.00003
Fr3 -0.00012 0.00048 0.00012
Fr4 -0.00007 0.00011 -0.00010
Fr5 0.00002 0.00014 -0.00007
Fr6 -0.00011 -0.00013 0.00004
Fr7 0.00030 -0.00015 0.00008
Fr8 -0.00013 -0.00013 -0.00007
Fr9 0.00007 -0.00034 -0.00001
Fr10 -0.00016 0.00011 -0.00012

Fr3 moved by -0.00084 -0.00065 0.01496
Hg1 -0.00013 0.00098 -0.00074
Hg2 0.00019 -0.00102 0.00078
Fr1 0.00014 -0.00016 -0.00013
Fr2 0.00001 0.00010 0.00004
Fr3 0.00008 0.00001 -0.00466
Fr4 -0.00007 0.00011 -0.00012
Fr5 0.00001 0.00014 -0.00033
Fr6 -0.00011 -0.00012 0.00006
Fr7 0.00020 0.00010 0.00256
Fr8 -0.00013 -0.00013 -0.00006
Fr9 -0.00002 -0.00012 0.00269
Fr10 -0.00016 0.00011 -0.00009

Fr3 moved by 0.00084 0.00065 -0.01496
Hg1 -0.00012 0.00099 -0.00075
Hg2 0.00018 -0.00103 0.00080
Fr1 0.00015 -0.00016 0.00025
Fr2 0.00001 0.00010 0.00003
Fr3 0.00021 0.00001 0.00487
Fr4 -0.00007 0.00011 -0.00008
Fr5 0.00002 0.00014 0.00019
Fr6 -0.00011 -0.00012 0.00002
Fr7 0.00012 0.00010 -0.00244
Fr8 -0.00013 -0.00013 -0.00006
Fr9 -0.00009 -0.00012 -0.00265
Fr10 -0.00016 0.00011 -0.00014

Fr4 moved by 0.01500 -0.00001 -0.00021
Hg1 -0.00016 0.00098 -0.00076
Hg2 0.00022 -0.00102 0.00077
Fr1 0.00015 -0.00016 0.00006
Fr2 0.00001 0.00010 0.00003
Fr3 0.00014 0.00001 0.00010
Fr4 -0.00058 0.00012 -0.00012
Fr5 0.00002 0.00014 -0.00007
Fr6 -0.00011 -0.00012 0.00004
Fr7 0.00016 0.00010 0.00007
Fr8 0.00012 -0.00011 -0.00005
Fr9 -0.00006 -0.00012 0.00000
Fr10 0.00009 0.00009 -0.00009

Fr4 moved by -0.01500 0.00001 0.00021
Hg1 -0.00009 0.00098 -0.00075
Hg2 0.00015 -0.00102 0.00079
Fr1 0.00013 -0.00016 0.00006
Fr2 0.00001 0.00010 0.00003
Fr3 0.00014 0.00001 0.00010
Fr4 0.00044 0.00010 -0.00006
Fr5 0.00002 0.00014 -0.00007
Fr6 -0.00011 -0.00012 0.00004
Fr7 0.00016 0.00010 0.00008
Fr8 -0.00038 -0.00014 -0.00008
Fr9 -0.00006 -0.00012 -0.00001
Fr10 -0.00041 0.00013 -0.00013

Fr4 moved by -0.00749 0.01299 0.00012
Hg1 -0.00011 0.00095 -0.00075
Hg2 0.00017 -0.00100 0.00078
Fr1 0.00014 -0.00015 0.00005
Fr2 0.00001 0.00010 0.00004
Fr3 0.00014 0.00001 0.00010
Fr4 0.00018 -0.00034 -0.00010
Fr5 0.00002 0.00014 -0.00007
Fr6 -0.00011 -0.00012 0.00004
Fr7 0.00016 0.00010 0.00008
Fr8 -0.00024 0.00006 -0.00006
Fr9 -0.00006 -0.00012 0.00000
Fr10 -0.00030 0.00036 -0.00011

Fr4 moved by 0.00749 -0.01299 -0.00012
Hg1 -0.00015 0.00102 -0.00077
Hg2 0.00020 -0.00105 0.00077
Fr1 0.00015 -0.00016 0.00006
Fr2 0.00001 0.00009 0.00003
Fr3 0.00014 0.00001 0.00011
Fr4 -0.00033 0.00055 -0.00010
Fr5 0.00002 0.00014 -0.00007
Fr6 -0.00011 -0.00012 0.00005
Fr7 0.00016 0.00009 0.00008
Fr8 -0.00002 -0.00031 -0.00007
Fr9 -0.00006 -0.00012 0.00000
Fr10 -0.00002 -0.00013 -0.00011

Fr4 moved by -0.00084 -0.00065 0.01496
Hg1 -0.00014 0.00098 -0.00108
Hg2 0.00019 -0.00102 0.00042
Fr1 0.00014 -0.00016 0.00004
Fr2 0.00001 0.00010 -0.00022
Fr3 0.00014 0.00001 0.00008
Fr4 -0.00014 0.00011 -0.00441
Fr5 0.00002 0.00014 -0.00006
Fr6 -0.00011 -0.00012 0.00006
Fr7 0.00016 0.00010 0.00012
Fr8 -0.00010 -0.00013 0.00242
Fr9 -0.00006 -0.00012 0.00000
Fr10 -0.00012 0.00011 0.00267

Fr4 moved by 0.00084 0.00065 -0.01496
Hg1 -0.00011 0.00099 -0.00041
Hg2 0.00018 -0.00103 0.00115
Fr1 0.00014 -0.00016 0.00008
Fr2 0.00002 0.00010 0.00029
Fr3 0.00014 0.00001 0.00013
Fr4 -0.00001 0.00011 0.00422
Fr5 0.00002 0.00014 -0.00007
Fr6 -0.00011 -0.00012 0.00002
Fr7 0.00016 0.00010 0.00004
Fr8 -0.00017 -0.00013 -0.00259
Fr9 -0.00006 -0.00012 0.00000
Fr10 -0.00020 0.00011 -0.00285

Fr5 moved by 0.01500 -0.00001 -0.00021
Hg1 -0.00012 0.00098 -0.00077
Hg2 0.00018 -0.00102 0.00076
Fr1 0.00014 -0.00016 0.00006
Fr2 0.00001 0.00010 0.00003
Fr3 0.00014 0.00001 0.00010
Fr4 -0.00007 0.00011 -0.00010
Fr5 -0.00044 0.00015 -0.00009
Fr6 0.00010 -0.00014 0.00005
Fr7 0.00016 0.00010 0.00008
Fr8 -0.00013 -0.00013 -0.00006
Fr9 0.00019 -0.00011 0.00000
Fr10 -0.00016 0.00011 -0.00011

Fr5 moved by -0.01500 0.00001 0.00021
Hg1 -0.00013 0.00098 -0.00075
Hg2 0.00019 -0.00102 0.00079
Fr1 0.00014 -0.00016 0.00006
Fr2 0.00001 0.00010 0.00003
Fr3 0.00014 0.00001 0.00011
Fr4 -0.00007 0.00011 -0.00010
Fr5 0.00047 0.00014 -0.00004
Fr6 -0.00033 -0.00011 0.00003
Fr7 0.00016 0.00010 0.00008
Fr8 -0.00014 -0.00013 -0.00007
Fr9 -0.00030 -0.00013 -0.00002
Fr10 -0.00016 0.00011 -0.00012

Fr5 moved by -0.00749 0.01299 0.00012
Hg1 -0.00013 0.00099 -0.00078
Hg2 0.00019 -0.00103 0.00076
Fr1 0.00014 -0.00016 0.00006
Fr2 0.00001 0.00009 0.00003
Fr3 0.00014 0.00001 0.00010
Fr4 -0.00007 0.00011 -0.00010
Fr5 0.00024 -0.00025 -0.00008
Fr6 -0.00023 0.00009 0.00004
Fr7 0.00016 0.00010 0.00008
Fr8 -0.00013 -0.00013 -0.00007
Fr9 -0.00017 0.00007 0.00000
Fr10 -0.00016 0.00011 -0.00011

Fr5 moved by 0.00749 -0.01299 -0.00012
Hg1 -0.00012 0.00098 -0.00075
Hg2 0.00018 -0.00102 0.00078
Fr1 0.00014 -0.00015 0.00006
Fr2 0.00001 0.00010 0.00003
Fr3 0.00014 0.00001 0.00010
Fr4 -0.00007 0.00010 -0.00010
Fr5 -0.00022 0.00053 -0.00005
Fr6 0.00001 -0.00033 0.00004
Fr7 0.00016 0.00010 0.00008
Fr8 -0.00013 -0.00013 -0.00006
Fr9 0.00006 -0.00030 -0.00001
Fr10 -0.00016 0.00011 -0.00011

Fr5 moved by -0.00084 -0.00065 0.01496
Hg1 -0.00013 0.00098 -0.00077
Hg2 0.00019 -0.00102 0.00078
Fr1 0.00014 -0.00016 0.00008
Fr2 0.00001 0.00010 -0.00023
Fr3 0.00014 0.00001 -0.00015
Fr4 -0.00007 0.00011 -0.00009
Fr5 -0.00004 0.00014 -0.00483
Fr6 -0.00008 -0.00013 0.00265
Fr7 0.00016 0.00010 0.00011
Fr8 -0.00013 -0.00013 -0.00005
Fr9 -0.00002 -0.00012 0.00261
Fr10 -0.00016 0.00011 -0.00011

Fr5 moved by 0.00084 0.00065 -0.01496
Hg1 -0.00012 0.00098 -0.00072
Hg2 0.00018 -0.00103 0.00081
Fr1 0.00014 -0.00016 0.00003
Fr2 0.00002 0.00010 0.00029
Fr3 0.00015 0.00001 0.00036
Fr4 -0.00007 0.00011 -0.00010
Fr5 0.00008 0.00014 0.00470
Fr6 -0.00015 -0.00012 -0.00253
Fr7 0.00016 0.00010 0.00005
Fr8 -0.00013 -0.00013 -0.00008
Fr9 -0.00009 -0.00012 -0.00265
Fr10 -0.00016 0.00011 -0.00011

Fr6 moved by 0.01500 -0.00001 -0.00021
Hg1 -0.00013 0.00098 -0.00073
Hg2 0.00019 -0.00102 0.00081
Fr1 0.00014 -0.00016 0.00005
Fr2 0.00025 0.00011 0.00005
Fr3 0.00015 0.00001 0.00010
Fr4 -0.00007 0.00011 -0.00010
Fr5 0.00023 0.00013 -0.00006
Fr6 -0.00056 -0.00013 0.00002
Fr7 0.00016 0.00010 0.00008
Fr8 -0.00014 -0.00013 -0.00006
Fr9 -0.00006 -0.00012 -0.00001
Fr10 -0.00016 0.00011 -0.00012

Fr6 moved by -0.01500 0.00001 0.00021
Hg1 -0.00012 0.00098 -0.00076
Hg2 0.00018 -0.00102 0.00076
Fr1 0.00014 -0.00016 0.00006
Fr2 -0.00023 0.00009 0.00003
Fr3 0.00014 0.00001 0.00010
Fr4 -0.00007 0.00011 -0.00010
Fr5 -0.00020 0.00016 -0.00008
Fr6 0.00034 -0.00013 0.00006
Fr7 0.00016 0.00010 0.00008
Fr8 -0.00013 -0.00013 -0.00006
Fr9 -0.00005 -0.00012 -0.00001
Fr10 -0.00016 0.00011 -0.00011

Fr6 moved by -0.00749 0.01299 0.00012
Hg1 -0.00012 0.00098 -0.00074
Hg2 0.00018 -0.00102 0.00080
Fr1 0.00014 -0.00015 0.00006
Fr2 -0.00010 0.00028 0.00004
Fr3 0.00014 0.00002 0.00011
Fr4 -0.00007 0.00011 -0.00010
Fr5 -0.00010 0.00035 -0.00006
Fr6 0.00012 -0.00051 0.00004
Fr7 0.00016 0.00010 0.00008
Fr8 -0.00013 -0.00013 -0.00007
Fr9 -0.00006 -0.00012 0.00000
Fr10 -0.00016 0.00011 -0.00012

Fr6 moved by 0.00749 -0.01299 -0.00012
Hg1 -0.00013 0.00099 -0.00076
Hg2 0.00019 -0.00103 0.00077
Fr1 0.00014 -0.00016 0.00006
Fr2 0.00012 -0.00009 0.00003
Fr3 0.00014 0.00001 0.00010
Fr4 -0.00007 0.00010 -0.00010
Fr5 0.00013 -0.00007 -0.00007
Fr6 -0.00033 0.00027 0.00005
Fr7 0.00016 0.00010 0.00008
Fr8 -0.00013 -0.00012 -0.00007
Fr9 -0.00006 -0.00012 0.00000
Fr10 -0.00016 0.00011 -0.00011

Fr6 moved by -0.00084 -0.00065 0.01496
Hg1 -0.00012 0.00098 -0.00076
Hg2 0.00018 -0.00102 0.00077
Fr1 0.00014 -0.00016 0.00007
Fr2 0.00005 0.00010 0.00268
Fr3 0.00014 0.00001 0.00012
Fr4 -0.00007 0.00011 -0.00007
Fr5 0.00005 0.00014 0.00250
Fr6 -0.00017 -0.00012 -0.00472
Fr7 0.00016 0.00010 0.00008
Fr8 -0.00014 -0.00013 -0.00033
Fr9 -0.00006 -0.00012 -0.00025
Fr10 -0.00016 0.00011 -0.00009

Fr6 moved by 0.00084 0.00065 -0.01496
Hg1 -0.00013 0.00098 -0.00075
Hg2 0.00019 -0.00102 0.00079
Fr1 0.00014 -0.00016 0.00005
Fr2 -0.00002 0.00010 -0.00258
Fr3 0.00014 0.00001 0.00008
Fr4 -0.00007 0.00011 -0.00012
Fr5 -0.00002 0.00014 -0.00268
Fr6 -0.00005 -0.00013 0.00480
Fr7 0.00016 0.00010 0.00008
Fr8 -0.00013 -0.00013 0.00020
Fr9 -0.00005 -0.00012 0.00026
Fr10 -0.00016 0.00011 -0.00014

Fr7 moved by 0.01500 -0.00001 -0.00021
Hg1 -0.00016 0.00098 -0.00076
Hg2 0.00022 -0.00102 0.00077
Fr1 0.00042 -0.00014 0.00008
Fr2 0.00001 0.00010 0.00003
Fr3 0.00038 -0.00001 0.00012
Fr4 -0.00007 0.00011 -0.00009
Fr5 0.00001 0.00014 -0.00007
Fr6 -0.00011 -0.00012 0.00004
Fr7 -0.00035 0.00011 0.00005
Fr8 -0.00013 -0.00013 -0.00006
Fr9 -0.00006 -0.00012 0.00000
Fr10 -0.00015 0.00011 -0.00011

Fr7 moved by -0.01500 0.00001 0.00021
Hg1 -0.00009 0.00098 -0.00073
Hg2 0.00015 -0.00102 0.00080
Fr1 -0.00013 -0.00017 0.00003
Fr2 0.00001 0.00010 0.00003
Fr3 -0.00010 0.00003 0.00009
Fr4 -0.00007 0.00011 -0.00010
Fr5 0.00002 0.00014 -0.00006
Fr6 -0.00011 -0.00012 0.00004
Fr7 0.00067 0.00010 0.00011
Fr8 -0.00013 -0.00013 -0.00006
Fr9 -0.00006 -0.00012 0.00000
Fr10 -0.00017 0.00011 -0.00012

Fr7 moved by -0.00749 0.01299 0.00012
Hg1 -0.00011 0.00095 -0.00074
Hg2 0.00017 -0.00100 0.00079
Fr1 0.00002 0.00005 0.00006
Fr2 0.00001 0.00010 0.00003
Fr3 0.00001 0.00026 0.00011
Fr4 -0.00007 0.00011 -0.00010
Fr5 0.00002 0.00014 -0.00006
Fr6 -0.00011 -0.00012 0.00004
Fr7 0.00042 -0.00035 0.00007
Fr8 -0.00013 -0.00013 -0.00006
Fr9 -0.00006 -0.00012 0.00000
Fr10 -0.00017 0.00012 -0.00012

Fr7 moved by 0.00749 -0.01299 -0.00012
Hg1 -0.00014 0.00102 -0.00076
Hg2 0.00020 -0.00105 0.00077
Fr1 0.00027 -0.00036 0.00005
Fr2 0.00001 0.00010 0.00003
Fr3 0.00028 -0.00023 0.00010
Fr4 -0.00007 0.00010 -0.00010
Fr5 0.00002 0.00014 -0.00007
Fr6 -0.00011 -0.00012 0.00004
Fr7 -0.00010 0.00054 0.00009
Fr8 -0.00013 -0.00013 -0.00006
Fr9 -0.00006 -0.00012 0.00000
Fr10 -0.00016 0.00010 -0.00011

Fr7 moved by -0.00084 -0.00065 0.01496
Hg1 -0.00013 0.00098 -0.00111
Hg2 0.00018 -0.00102 0.00041
Fr1 0.00019 -0.00015 0.00279
Fr2 0.00001 0.00010 0.00003
Fr3 0.00018 0.00001 0.00263
Fr4 -0.00007 0.00011 -0.00005
Fr5 0.00002 0.00014 -0.00004
Fr6 -0.00011 -0.00012 0.00004
Fr7 0.00010 0.00010 -0.00425
Fr8 -0.00013 -0.00013 -0.00009
Fr9 -0.00006 -0.00012 -0.00025
Fr10 -0.00016 0.00011 -0.00013

Fr7 moved by 0.00084 0.00065 -0.01496
Hg1 -0.00012 0.00098 -0.00040
Hg2 0.00019 -0.00102 0.00115
Fr1 0.00010 -0.00016 -0.00272
Fr2 0.00001 0.00010 0.00003
Fr3 0.00011 0.00001 -0.00237
Fr4 -0.00007 0.00011 -0.00015
Fr5 0.00002 0.00014 -0.00009
Fr6 -0.00011 -0.00012 0.00004
Fr7 0.00023 0.00010 0.00440
Fr8 -0.00013 -0.00013 -0.00004
Fr9 -0.00006 -0.00012 0.00025
Fr10 -0.00016 0.00011 -0.00010

Fr8 moved by 0.01500 -0.00001 -0.00021
Hg1 -0.00014 0.00098 -0.00074
Hg2 0.00019 -0.00102 0.00080
Fr1 0.00014 -0.00016 0.00005
Fr2 0.00023 0.00008 0.00004
Fr3 0.00014 0.00001 0.00010
Fr4 0.00018 0.00012 -0.00008
Fr5 0.00002 0.00014 -0.00006
Fr6 -0.00012 -0.00012 0.00004
Fr7 0.00016 0.00010 0.00008
Fr8 -0.00059 -0.00013 -0.00009
Fr9 -0.00006 -0.00012 0.00000
Fr10 -0.00016 0.00011 -0.00011

Fr8 moved by -0.01500 0.00001 0.00021
Hg1 -0.00011 0.00098 -0.00075
Hg2 0.00018 -0.00102 0.00078
Fr1 0.00014 -0.00015 0.00006
Fr2 -0.00021 0.00011 0.00002
Fr3 0.00014 0.00001 0.00011
Fr4 -0.00032 0.00009 -0.00011
Fr5 0.00002 0.00014 -0.00007
Fr6 -0.00011 -0.00012 0.00004
Fr7 0.00016 0.00010 0.00008
Fr8 0.00033 -0.00013 -0.00004
Fr9 -0.00006 -0.00012 0.00000
Fr10 -0.00016 0.00011 -0.00012

Fr8 moved by -0.00749 0.01299 0.00012
Hg1 -0.00012 0.00097 -0.00076
Hg2 0.00018 -0.00102 0.00078
Fr1 0.00014 -0.00015 0.00006
Fr2 -0.00011 0.00031 0.00004
Fr3 0.00014 0.00001 0.00010
Fr4 -0.00018 0.00029 -0.00009
Fr5 0.00002 0.00014 -0.00007
Fr6 -0.00011 -0.00013 0.00004
Fr7 0.00016 0.00010 0.00008
Fr8 0.00010 -0.00052 -0.00007
Fr9 -0.00006 -0.00012 -0.00001
Fr10 -0.00016 0.00011 -0.00012

Fr8 moved by 0.00749 -0.01299 -0.00012
Hg1 -0.00013 0.00099 -0.00077
Hg2 0.00019 -0.00103 0.00076
Fr1 0.00014 -0.00016 0.00006
Fr2 0.00013 -0.00012 0.00002
Fr3 0.00014 0.00001 0.00011
Fr4 0.00004 -0.00008 -0.00010
Fr5 0.00002 0.00014 -0.00007
Fr6 -0.00011 -0.00012 0.00004
Fr7 0.00016 0.00010 0.00008
Fr8 -0.00036 0.00027 -0.00006
Fr9 -0.00006 -0.00012 0.00000
Fr10 -0.00016 0.00011 -0.00011

Fr8 moved by -0.00084 -0.00065 0.01496
Hg1 -0.00012 0.00099 -0.00073
Hg2 0.00018 -0.00103 0.00079
Fr1 0.00014 -0.00016 0.00008
Fr2 0.00005 0.00009 0.00269
Fr3 0.00014 0.00001 0.00011
Fr4 -0.00004 0.00011 0.00243
Fr5 0.00002 0.00014 -0.00005
Fr6 -0.00011 -0.00012 -0.00022
Fr7 0.00016 0.00010 0.00005
Fr8 -0.00020 -0.00013 -0.00483
Fr9 -0.00006 -0.00012 0.00000
Fr10 -0.00016 0.00011 -0.00031

Fr8 moved by 0.00084 0.00065 -0.01496
Hg1 -0.00013 0.00098 -0.00077
Hg2 0.00019 -0.00102 0.00078
Fr1 0.00014 -0.00016 0.00003
Fr2 -0.00003 0.00010 -0.00266
Fr3 0.00014 0.00001 0.00010
Fr4 -0.00011 0.00011 -0.00258
Fr5 0.00002 0.00014 -0.00008
Fr6 -0.00011 -0.00012 0.00030
Fr7 0.00016 0.00010 0.00011
Fr8 -0.00007 -0.00013 0.00471
Fr9 -0.00006 -0.00012 -0.00001
Fr10 -0.00016 0.00011 0.00008

Fr9 moved by 0.01500 -0.00001 -0.00021
Hg1 -0.00013 0.00098 -0.00076
Hg2 0.00019 -0.00102 0.00078
Fr1 0.00014 -0.00016 0.00006
Fr2 0.00001 0.00010 0.00004
Fr3 0.00037 0.00000 0.00011
Fr4 -0.00007 0.00011 -0.00010
Fr5 0.00026 0.00015 -0.00005
Fr6 -0.00012 -0.00012 0.00004
Fr7 0.00016 0.00010 0.00008
Fr8 -0.00013 -0.00013 -0.00006
Fr9 -0.00052 -0.00012 -0.00003
Fr10 -0.00016 0.00011 -0.00012

Fr9 moved by -0.01500 0.00001 0.00021
Hg1 -0.00012 0.00098 -0.00077
Hg2 0.00018 -0.00102 0.00076
Fr1 0.00014 -0.00016 0.00006
Fr2 0.00001 0.00010 0.00003
Fr3 -0.00008 0.00003 0.00010
Fr4 -0.00007 0.00011 -0.00010
Fr5 -0.00023 0.00013 -0.00008
Fr6 -0.00011 -0.00012 0.00004
Fr7 0.00016 0.00010 0.00008
Fr8 -0.00013 -0.00013 -0.00007
Fr9 0.00041 -0.00013 0.00002
Fr10 -0.00016 0.00011 -0.00012

Fr9 moved by -0.00749 0.01299 0.00012
Hg1 -0.00013 0.00098 -0.00077
Hg2 0.00018 -0.00102 0.00077
Fr1 0.00014 -0.00016 0.00006
Fr2 0.00001 0.00010 0.00003
Fr3 0.00002 0.00023 0.00011
Fr4 -0.00007 0.00011 -0.00010
Fr5 -0.00010 0.00032 -0.00006
Fr6 -0.00011 -0.00013 0.00004
Fr7 0.00016 0.00010 0.00008
Fr8 -0.00013 -0.00013 -0.00006
Fr9 0.00018 -0.00052 -0.00002
Fr10 -0.00016 0.00011 -0.00012

Fr9 moved by 0.00749 -0.01299 -0.00012
Hg1 -0.00013 0.00099 -0.00075
Hg2 0.00019 -0.00103 0.00078
Fr1 0.00014 -0.00016 0.00006
Fr2 0.00001 0.00010 0.00003
Fr3 0.00027 -0.00021 0.00010
Fr4 -0.00007 0.00011 -0.00010
Fr5 0.00013 -0.00004 -0.00007
Fr6 -0.00011 -0.00012 0.00004
Fr7 0.00016 0.00010 0.00008
Fr8 -0.00013 -0.00013 -0.00007
Fr9 -0.00029 0.00028 0.00001
Fr10 -0.00016 0.00011 -0.00012

Fr9 moved by -0.00084 -0.00065 0.01496
Hg1 -0.00012 0.00099 -0.00073
Hg2 0.00018 -0.00103 0.00080
Fr1 0.00014 -0.00016 0.00003
Fr2 0.00001 0.00010 0.00005
Fr3 0.00018 0.00001 0.00275
Fr4 -0.00007 0.00011 -0.00010
Fr5 0.00005 0.00014 0.00259
Fr6 -0.00011 -0.00012 -0.00022
Fr7 0.00016 0.00010 -0.00017
Fr8 -0.00013 -0.00013 -0.00006
Fr9 -0.00012 -0.00012 -0.00481
Fr10 -0.00016 0.00011 -0.00014

Fr9 moved by 0.00084 0.00065 -0.01496
Hg1 -0.00013 0.00098 -0.00076
Hg2 0.00019 -0.00102 0.00077
Fr1 0.00014 -0.00016 0.00009
Fr2 0.00001 0.00010 0.00002
Fr3 0.00011 0.00001 -0.00259
Fr4 -0.00007 0.00011 -0.00010
Fr5 -0.00002 0.00014 -0.00267
Fr6 -0.00011 -0.00012 0.00030
Fr7 0.00016 0.00010 0.00033
Fr8 -0.00013 -0.00013 -0.00006
Fr9 0.00000 -0.00012 0.00480
Fr10 -0.00016 0.00011 -0.00010

Fr10 moved by 0.01500 -0.00001 -0.00021
Hg1 0.00472 0.00091 -0.00075
Hg2 0.00505 -0.00092 0.00082
Fr1 -0.00045 -0.00017 0.00008
Fr2 0.00001 0.00010 0.00003
Fr3 0.00014 0.00001 0.00011
Fr4 0.00018 0.00009 -0.00008
Fr5 0.00002 0.00014 -0.00006
Fr6 -0.00011 -0.00012 0.00004
Fr7 0.00017 0.00010 0.00008
Fr8 -0.00013 -0.00013 -0.00007
Fr9 -0.00006 -0.00012 0.00000
Fr10 -0.00953 0.00010 -0.00021

Fr10 moved by -0.01500 0.00001 0.00021
Hg1 -0.00497 0.00094 -0.00060
Hg2 -0.00468 -0.00101 0.00090
Fr1 0.00074 -0.00015 0.00002
Fr2 0.00001 0.00010 0.00003
Fr3 0.00014 0.00001 0.00011
Fr4 -0.00032 0.00013 -0.00012
Fr5 0.00002 0.00014 -0.00006
Fr6 -0.00011 -0.00012 0.00005
Fr7 0.00015 0.00010 0.00008
Fr8 -0.00013 -0.00013 -0.00007
Fr9 -0.00006 -0.00012 0.00000
Fr10 0.00920 0.00012 -0.00031

Fr10 moved by -0.00749 0.01299 0.00012
Hg1 -0.00250 0.00522 -0.00062
Hg2 -0.00225 0.00309 0.00090
Fr1 0.00043 -0.00066 0.00005
Fr2 0.00001 0.00010 0.00003
Fr3 0.00014 0.00001 0.00011
Fr4 -0.00022 0.00035 -0.00010
Fr5 0.00002 0.00014 -0.00006
Fr6 -0.00011 -0.00012 0.00004
Fr7 0.00016 0.00010 0.00008
Fr8 -0.00013 -0.00013 -0.00006
Fr9 -0.00006 -0.00012 0.00000
Fr10 0.00450 -0.00800 -0.00033

Fr10 moved by 0.00749 -0.01299 -0.00012
Hg1 0.00235 -0.00320 -0.00072
Hg2 0.00252 -0.00520 0.00083
Fr1 -0.00014 0.00034 0.00005
Fr2 0.00001 0.00010 0.00003
Fr3 0.00014 0.00001 0.00010
Fr4 0.00007 -0.00014 -0.00011
Fr5 0.00002 0.00014 -0.00007
Fr6 -0.00011 -0.00012 0.00004
Fr7 0.00017 0.00009 0.00008
Fr8 -0.00013 -0.00013 -0.00006
Fr9 -0.00006 -0.00012 0.00000
Fr10 -0.00483 0.00822 -0.00018

Fr10 moved by -0.00084 -0.00065 0.01496
Hg1 -0.00042 0.00075 0.00579
Hg2 0.00000 -0.00122 0.00734
Fr1 0.00026 -0.00012 0.00401
Fr2 0.00001 0.00010 0.00000
Fr3 0.00014 0.00001 0.00013
Fr4 -0.00003 0.00010 0.00263
Fr5 0.00002 0.00014 -0.00006
Fr6 -0.00011 -0.00012 0.00006
Fr7 0.00016 0.00010 0.00007
Fr8 -0.00013 -0.00013 -0.00026
Fr9 -0.00006 -0.00012 -0.00002
Fr10 0.00016 0.00051 -0.01967

Fr10 moved by 0.00084 0.00065 -0.01496
Hg1 0.00014 0.00120 -0.00714
Hg2 0.00036 -0.00084 -0.00562
Fr1 0.00003 -0.00019 -0.00382
Fr2 0.00001 0.00010 0.00006
Fr3 0.00014 0.00001 0.00008
Fr4 -0.00011 0.00011 -0.00289
Fr5 0.00002 0.00014 -0.00007
Fr6 -0.00011 -0.00012 0.00002
Fr7 0.00016 0.00010 0.00010
Fr8 -0.00013 -0.00013 0.00013
Fr9 -0.00006 -0.00012 0.00002
Fr10 -0.00045 -0.00026 0.01914
```

### The modes' shifts

Each relaxed mode's eigenvector was applied to the two cells' dynamical matrices, which gives its frequency in each to first order and keeps the modes paired. The bulk modulus from the two cells is 0.0630/0.02400 = 2.6 GPa. For the highest mode the slope is (66.30 − 63.76)/0.0630 = 40.22 cm⁻¹ per GPa, and its Grüneisen parameter, the modulus times the slope over the frequency, is 2.6 × 40.22/65.0 = 1.62. An error bar is half the difference between the slopes from squeezing and from stretching, so it holds both the noise and the curvature.

| cm⁻¹ | Symmetry | Squeezed | Stretched | Slope (cm⁻¹ per GPa) | Grüneisen parameter | Kinetic energy and motion |
| --- | --- | --- | --- | --- | --- | --- |
| 2.41 | A | 2.45 | 2.36 | 1.41 ± 0.13 | 1.53 | Fr 80%, Hg 20% |
| 2.46 | A | 2.50 | 2.42 | 1.27 ± 0.02 | 1.36 | Fr 80%, Hg 20% |
| 3.07 | A | 3.13 | 3.03 | 1.55 ± 0.27 | 1.32 | Fr 100% |
| 3.10 | A | 3.15 | 3.04 | 1.67 ± 0.01 | 1.41 | Fr 100% |
| 4.87 | A | 4.96 | 4.78 | 2.76 ± 0.01 | 1.49 | Fr 92% |
| 4.93 | A | 5.02 | 4.85 | 2.68 ± 0.04 | 1.43 | Fr 91% |
| 5.58 | A | 5.70 | 5.47 | 3.54 ± 0.02 | 1.67 | Fr 100% |
| 5.87 | A | 5.97 | 5.78 | 3.14 ± 0.07 | 1.40 | Fr 100% |
| 6.52 | A | 6.69 | 6.45 | 3.67 ± 1.55 | 1.48 | Fr 76%, Hg 24% |
| 7.03 | A | 7.18 | 6.89 | 4.66 ± 0.05 | 1.74 | Fr 96% |
| 7.14 | A | 7.28 | 7.00 | 4.40 ± 0.08 | 1.62 | Fr 97% |
| 7.70 | A | 7.86 | 7.55 | 4.92 ± 0.03 | 1.68 | Fr 100% |
| 7.80 | A | 7.96 | 7.65 | 4.94 ± 0.04 | 1.66 | Fr 100% |
| 8.15 | A | 8.32 | 8.03 | 4.53 ± 0.70 | 1.46 | Fr 100% |
| 8.39 | A | 8.57 | 8.23 | 5.42 ± 0.04 | 1.69 | Fr 99% |
| 8.52 | A | 8.70 | 8.36 | 5.46 ± 0.06 | 1.68 | Fr 99% |
| 8.70 | A | 8.88 | 8.52 | 5.66 ± 0.05 | 1.71 | Fr 100% |
| 8.87 | A | 9.03 | 8.72 | 4.95 ± 0.07 | 1.46 | Fr 100% |
| 13.65 | A | 13.93 | 13.43 | 8.04 ± 0.95 | 1.55 | Fr 89% |
| 16.48 | A | 16.80 | 16.17 | 10.12 ± 0.07 | 1.61 | Fr 100% |
| 20.82 | A | 21.26 | 20.40 | 13.69 ± 0.10 | 1.73 | Fr 96% |
| 24.08 | A | 24.57 | 23.59 | 15.55 ± 0.26 | 1.70 | Fr 100% |
| 26.92 | A | 27.15 | 26.69 | 7.28 ± 0.20 | 0.71 | Fr 100% |
| 27.00 | A | 27.23 | 26.77 | 7.39 ± 0.18 | 0.72 | Fr 100% |
| 27.36 | A | 27.94 | 26.79 | 18.23 ± 0.29 | 1.75 | Fr 99% |
| 29.29 | A | 29.90 | 28.69 | 19.17 ± 0.41 | 1.72 | Fr 100% |
| 41.13 | A | 41.46 | 40.80 | 10.46 ± 0.26 | 0.67 | Hg 52%, Fr 48% |
| 41.35 | A | 41.68 | 41.01 | 10.79 ± 0.27 | 0.69 | Hg 52%, Fr 48% |
| 44.41 | A | 44.82 | 44.00 | 13.06 ± 0.29 | 0.77 | Fr 100% |
| 47.62 | A | 47.81 | 47.42 | 6.10 ± 0.26 | 0.34 | Hg 100% |
| 48.78 | A | 49.35 | 48.20 | 18.18 ± 0.58 | 0.98 | Fr 55%, Hg 45% |
| 64.67 | A | 65.95 | 63.41 | 40.36 ± 0.50 | 1.64 | Hg 100% |
| 65.02 | A | 66.30 | 63.76 | 40.22 ± 0.48 | 1.62 | Hg 100% |

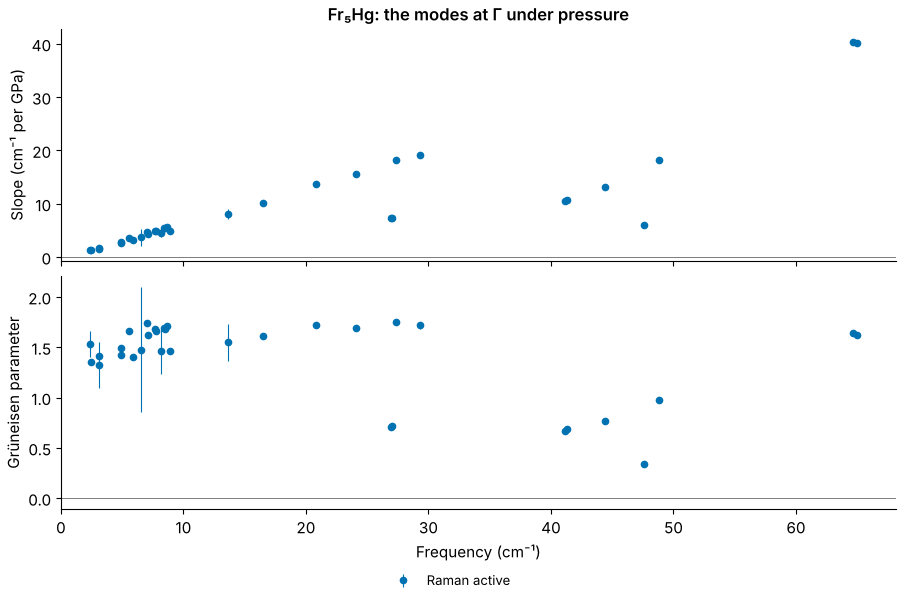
The slope with pressure (top) and the Grüneisen parameter (bottom) of each mode at Γ of polymorph S188 of Fr5Hg. An error bar is half the difference between the slopes from squeezing and from stretching.

The error bars are numerical, and rounded up. They leave out the functional's own error, which is usually the larger, and all effects of temperature.


```
Our DFT code, r²SCAN+rVV10, the stress and forces of a strained cell: 12 atoms (P1 at rest), 9×9×1 k-points, 500 eV, 40 s (median of 12 runs) on one NVIDIA H100 GPU
Our DFT code, r²SCAN+rVV10, the forces in the squeezed cell: 12 atoms (P1 at rest), 8×8×1 k-points, 500 eV, 36 s (median of 73 runs) on one NVIDIA H100 GPU
Our DFT code, r²SCAN+rVV10, the forces in the stretched cell: 12 atoms (P1 at rest), 8×8×1 k-points, 500 eV, 39 s (median of 73 runs) on one NVIDIA H100 GPU
```

## Thermal conductivity of the lattice of polymorph S188

The potential here is PET-MAD (pet-mad-s v1.6.0), an open one that learned r²SCAN and covers these elements. It has no spin–orbit coupling, and no bar covers that. Fr is given a mass of 223.02, and the heat and damage of radioactive decay are left out.

Phonons carry heat in two ways. Each mode travels as a particle until it is scattered, which gives κ = Σ c·v·v·τ/V from its heat capacity c, group velocity v and lifetime τ. Where branches lie closer together than their widths, heat also passes between them like a wave. That second part, the coherence, comes from the terms of the Green–Kubo formula that join two different branches at one wave vector, each weighted by a Lorentzian of their difference in frequency with the sum of their widths. It is negligible in simple crystals, but its share grows with temperature, and it can dominate in large or soft cells. Both need the modes' widths, and so the cubic part of the energy.

### Polymorph S188

The structure (12 atoms in the primitive cell) is at rest in the potential, and its harmonic constants come from a supercell of 144 atoms.

#### How anharmonic it is

Six supercells were drawn at each temperature from the harmonic phonons' own distribution of displacements, with zero-point motion and without modes under 0.3 THz. The measure is the rms of the force that the harmonic constants miss, over the rms of the whole force. Perturbation theory is taken here to be rough where that passes 0.4.

| T (K) | All atoms | Hg | Fr |
| --- | --- | --- | --- |
| 100 | 0.610 | 0.533 | 0.654 |
| 300 | 0.893 | 0.798 | 1.084 |
| 600 | 0.914 | 0.874 | 1.026 |

#### Third-order force constants

Each atom of the primitive cell was moved by ±0.03 Å along each axis, together with each atom within 6.89 Å of it, in a supercell of 108 atoms. That took 7,200 supercells. From the force F on a third atom, Φ = −[F(+,+) − F(+,−) − F(−,+) + F(−,−)]/(4h²), where h is the step. The constants were kept for the 2,160 ordered sets of three atoms, the first in the primitive cell, that all lie within that range of one another. They should not depend on the order of the three, and averaging over the orders changed them by 1.65%. They should also sum to zero over any one atom, since moving the whole crystal costs nothing. The cut-off breaks that rule slightly, and restoring it changed them by 7.84%.

#### Widths

A mode decays into two others, or merges with one, at a rate given by the golden rule, and its width is that rate over 2π. The sum runs over a mesh of 1200 wave vectors, of which 602 are distinct, with tetrahedra for the conservation of energy. Natural isotopes add a width that doesn't depend on temperature. Widths here are full widths in THz, and a lifetime is τ = 1/(2π × width). These are the optical modes at Γ. The rule fails for a mode that is wider than its frequency, and overstates the isotopes' width in a flat branch.

| Mode | THz | Width at 100 K | 300 K | 600 K | From isotopes | Lifetime at 300 K (ps) |
| --- | --- | --- | --- | --- | --- | --- |
| 4 | 0.20 | 0.0101 | 0.0307 | 0.0614 | 0.0000 | 5.19 |
| 5 | 0.24 | 0.0130 | 0.0397 | 0.0796 | 0.0000 | 4.00 |
| 6 | 0.27 | 0.0101 | 0.0307 | 0.0614 | 0.0000 | 5.19 |
| 7 | 0.28 | 0.0212 | 0.0646 | 0.1294 | 0.0000 | 2.46 |
| 8 | 0.34 | 0.0458 | 0.1396 | 0.2796 | 0.0000 | 1.14 |
| 9 | 0.42 | 0.0282 | 0.0855 | 0.1712 | 0.0000 | 1.86 |
| 10 | 0.44 | 0.0221 | 0.0671 | 0.1343 | 0.0000 | 2.37 |
| 11 | 0.49 | 0.0464 | 0.1413 | 0.2830 | 0.0000 | 1.13 |
| 12 | 0.50 | 0.0882 | 0.2696 | overdamped | 0.0000 | 0.590 |
| 13 | 0.52 | 0.0410 | 0.1249 | 0.2501 | 0.0000 | 1.27 |
| 14 | 0.60 | 0.0277 | 0.0842 | 0.1686 | 0.0000 | 1.89 |
| 15 | 0.63 | 0.0729 | 0.2213 | 0.4432 | 0.0000 | 0.719 |
| 16 | 0.68 | 0.0411 | 0.1252 | 0.2508 | 0.0000 | 1.27 |
| 17 | 0.69 | 0.0452 | 0.1373 | 0.2750 | 0.0000 | 1.16 |
| 18 | 0.75 | 0.1116 | 0.3394 | 0.6798 | 0.0000 | 0.469 |
| 19 | 0.79 | 0.0641 | 0.1952 | 0.3909 | 0.0000 | 0.815 |
| 20 | 0.84 | 0.1019 | 0.3104 | 0.6217 | 0.0000 | 0.513 |
| 21 | 0.89 | 0.1803 | 0.5465 | overdamped | 0.0000 | 0.291 |
| 22 | 0.95 | 0.2885 | 0.8761 | overdamped | 0.0000 | 0.182 |
| 23 | 0.99 | 0.1111 | 0.3364 | 0.6734 | 0.0000 | 0.473 |
| 24 | 1.03 | 0.1726 | 0.5236 | overdamped | 0.0000 | 0.304 |
| 25 | 1.04 | 0.2084 | 0.6334 | overdamped | 0.0000 | 0.251 |
| 26 | 1.09 | 0.2312 | 0.6936 | overdamped | 0.0002 | 0.229 |
| 27 | 1.20 | 0.0554 | 0.1674 | 0.3349 | 0.0000 | 0.951 |
| 28 | 1.21 | 0.0582 | 0.1751 | 0.3502 | 0.0001 | 0.909 |
| 29 | 1.27 | 0.0144 | 0.0431 | 0.0862 | 0.0001 | 3.68 |
| 30 | 1.35 | 0.2636 | 0.7916 | overdamped | 0.0001 | 0.201 |
| 31 | 1.35 | 0.2412 | 0.7236 | overdamped | 0.0001 | 0.220 |
| 32 | 1.50 | 0.4134 | 1.2407 | overdamped | 0.0000 | 0.128 |
| 33 | 1.67 | 0.2709 | 0.8060 | 1.6108 | 0.0000 | 0.197 |
| 34 | 1.92 | 0.2993 | 0.8864 | 1.7707 | 0.0000 | 0.180 |
| 35 | 2.04 | 0.4575 | 1.3526 | overdamped | 0.0000 | 0.118 |
| 36 | 2.20 | 0.3004 | 0.8880 | 1.7735 | 0.0000 | 0.179 |

Over the whole mesh at 300 K, with the branches numbered by frequency and the means weighted by heat capacity:

| Branch | Mean THz | Heat capacity (kJ/(m³ K)) | Mean speed (km/s) | Mean width (THz) | Particle conductivity (mW/(m K)) |
| --- | --- | --- | --- | --- | --- |
| 1 | 0.25 | 10.4 | 0.338 | 0.1277 | 0.8 |
| 2 | 0.30 | 10.7 | 0.324 | 0.1201 | 1.0 |
| 3 | 0.34 | 10.8 | 0.315 | 0.1302 | 1.2 |
| 4 | 0.36 | 10.9 | 0.316 | 0.1315 | 0.9 |
| 5 | 0.39 | 10.9 | 0.344 | 0.1394 | 1.1 |
| 6 | 0.42 | 10.9 | 0.349 | 0.1511 | 0.8 |
| 7 | 0.45 | 10.9 | 0.325 | 0.1659 | 0.7 |
| 8 | 0.48 | 10.9 | 0.312 | 0.1740 | 0.5 |
| 9 | 0.51 | 10.8 | 0.315 | 0.1935 | 0.6 |
| 10 | 0.55 | 10.8 | 0.324 | 0.2109 | 0.5 |
| 11 | 0.58 | 10.8 | 0.300 | 0.2321 | 0.4 |
| 12 | 0.62 | 10.8 | 0.295 | 0.2508 | 0.3 |
| 13 | 0.66 | 10.8 | 0.262 | 0.2904 | 0.2 |
| 14 | 0.69 | 10.8 | 0.256 | 0.3029 | 0.2 |
| 15 | 0.73 | 10.8 | 0.236 | 0.3021 | 0.2 |
| 16 | 0.77 | 10.8 | 0.243 | 0.3483 | 0.2 |
| 17 | 0.80 | 10.8 | 0.214 | 0.4085 | 0.1 |
| 18 | 0.83 | 10.8 | 0.195 | 0.3959 | 0.1 |
| 19 | 0.86 | 10.8 | 0.174 | 0.3722 | 0.1 |
| 20 | 0.91 | 10.8 | 0.237 | 0.3934 | 0.1 |
| 21 | 0.95 | 10.8 | 0.228 | 0.4476 | 0.1 |
| 22 | 1.00 | 10.8 | 0.231 | 0.4746 | 0.1 |
| 23 | 1.04 | 10.8 | 0.228 | 0.4130 | 0.1 |
| 24 | 1.08 | 10.8 | 0.273 | 0.4974 | 0.1 |
| 25 | 1.13 | 10.8 | 0.315 | 0.5656 | 0.1 |
| 26 | 1.19 | 10.8 | 0.299 | 0.5635 | 0.1 |
| 27 | 1.24 | 10.8 | 0.253 | 0.5457 | 0.1 |
| 28 | 1.31 | 10.8 | 0.249 | 0.7717 | 0.1 |
| 29 | 1.36 | 10.8 | 0.258 | 0.7447 | 0.1 |
| 30 | 1.44 | 10.8 | 0.255 | 0.7489 | 0.1 |
| 31 | 1.52 | 10.8 | 0.285 | 0.7663 | 0.1 |
| 32 | 1.61 | 10.8 | 0.289 | 0.9538 | 0.1 |
| 33 | 1.73 | 10.8 | 0.228 | 0.8895 | 0.1 |
| 34 | 1.86 | 10.8 | 0.206 | 1.0005 | 0.0 |
| 35 | 1.90 | 10.8 | 0.221 | 1.2167 | 0.0 |
| 36 | 2.05 | 10.8 | 0.212 | 0.7896 | 0.0 |

The heat capacity comes to 0.389 MJ/(m³ K), and the last column to 0.0114 W/(m K). The mean mode moves at 0.27 km/s and has a width of 0.45 THz, against a mean spacing between branches of 2.20/36 = 0.061 THz. Weighted by the particle conductivity, the median speed is 0.57 km/s, the median lifetime 1.2 ps and the median mean free path 0.66 nm.

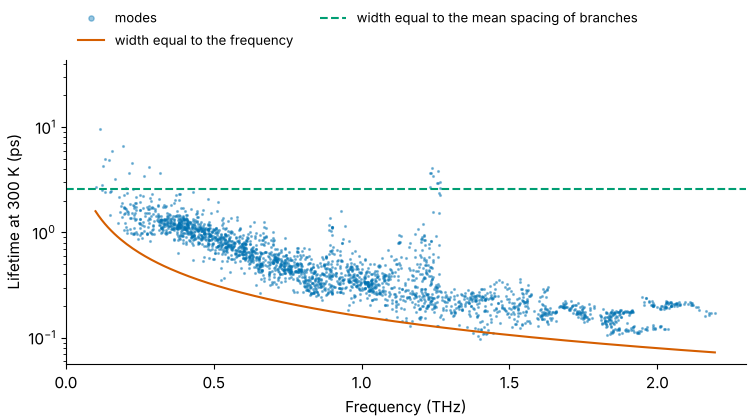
The lifetimes at 300 K of 2,500 modes of S188, picked at random from the mesh's distinct wave vectors. Modes below the dashed line overlap their neighbours, as do some above it where branches crowd. Below the solid line a mode would hardly oscillate, and 8 of those drawn lie there.

#### The conductivity

Conductivities are in W/(m K). x, y and z are the Cartesian axes in which the conventional cell's unit vectors are a = (1.000, 0.001, 0.005), b = (0.020, 1.000, 0.001), c = (0.050, 0.058, 0.997).

| T (K) | xx | yy | zz | yz | xz | xy | Mean as particles | Mean between branches | Mean in total | Width ÷ frequency, capped at 100%, mean by heat capacity |
| --- | --- | --- | --- | --- | --- | --- | --- | --- | --- | --- |
| 50 | 0.075 | 0.072 | 0.265 | 0.011 | 0.001 | −0.006 | 0.069 | 0.068 | 0.137 | 7.4% |
| 100 | 0.055 | 0.051 | 0.213 | 0.010 | 0.000 | −0.005 | 0.034 | 0.072 | 0.106 | 15.0% |
| 150 | 0.048 | 0.043 | 0.183 | 0.009 | 0.000 | −0.005 | 0.023 | 0.068 | 0.091 | 22.6% |
| 200 | 0.043 | 0.039 | 0.162 | 0.008 | 0.001 | −0.005 | 0.017 | 0.064 | 0.081 | 30.1% |
| 300 | 0.038 | 0.033 | 0.134 | 0.007 | 0.001 | −0.006 | 0.011 | 0.057 | 0.068 | 45.2% |
| 400 | 0.034 | 0.030 | 0.115 | 0.006 | 0.002 | −0.005 | 0.009 | 0.051 | 0.060 | 59.9% |
| 500 | 0.031 | 0.027 | 0.101 | 0.005 | 0.002 | −0.005 | 0.007 | 0.046 | 0.053 | 72.9% |
| 600 | 0.028 | 0.024 | 0.091 | 0.005 | 0.002 | −0.005 | 0.006 | 0.042 | 0.048 | 83.0% |
| 750 | 0.025 | 0.022 | 0.078 | 0.004 | 0.002 | −0.005 | 0.005 | 0.037 | 0.042 | 92.2% |
| 900 | 0.023 | 0.019 | 0.069 | 0.003 | 0.002 | −0.004 | 0.004 | 0.033 | 0.037 | 96.3% |

At 300 K the principal values are 0.0292, 0.0415 and 0.134, and the terms between branches give 83% of the mean. From 300 to 600 K the mean goes as T to the power −0.51, where particles with a classical heat capacity would give −1. The value at 50 K hangs on few modes, and is the least sure.

With the heat capacity C, the mean conductivity gives the diffusivity κ/C, which sets how fast a change of temperature spreads, and the effusivity √(κC), which sets how much heat a surface takes up.

| T (K) | κ (W/(m K)) | C (MJ/(m³ K)) | Diffusivity (mm²/s) | Effusivity (W √s/(m² K)) |
| --- | --- | --- | --- | --- |
| 100 | 0.106 | 0.382 | 0.278 | 200 |
| 300 | 0.0683 | 0.389 | 0.176 | 160 |
| 600 | 0.0478 | 0.390 | 0.123 | 140 |

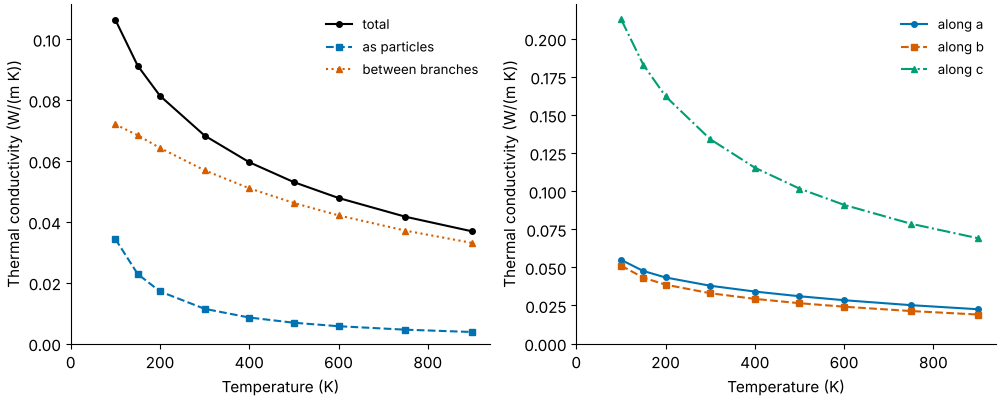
The lattice's thermal conductivity of S188, from the first run (on a mesh, with Lorentzian lines), as the mean over directions with its two parts (left), and in total along the conventional cell's axes (right).

#### Which phonons carry it

| Frequency (THz) | Particle conductivity at 300 K (mW/(m K)) |
| --- | --- |
| 0.00 to 0.11 | 0.3 |
| 0.11 to 0.22 | 2.4 |
| 0.22 to 0.33 | 2.0 |
| 0.33 to 0.44 | 2.2 |
| 0.44 to 0.55 | 1.5 |
| 0.55 to 0.66 | 1.0 |
| 0.66 to 0.77 | 0.5 |
| 0.77 to 0.88 | 0.3 |
| 0.88 to 0.99 | 0.2 |
| 0.99 to 1.10 | 0.3 |
| 1.10 to 1.21 | 0.3 |
| 1.21 to 1.32 | 0.1 |
| 1.32 to 1.43 | 0.1 |
| 1.43 to 1.54 | 0.1 |
| 1.54 to 1.65 | 0.1 |
| 1.65 to 1.76 | 0.1 |
| 1.76 to 1.87 | 0.0 |
| 1.87 to 1.98 | 0.0 |
| 1.98 to 2.09 | 0.0 |
| 2.09 to 2.20 | 0.0 |

| Mean free path up to (nm) | Share of the particle conductivity |
| --- | --- |
| 0.030 | 0.3% |
| 0.060 | 2.2% |
| 0.12 | 8.9% |
| 0.24 | 19.9% |
| 0.48 | 39.3% |
| 0.96 | 62.2% |
| 1.9 | 79.2% |
| 3.9 | 88.7% |
| 7.7 | 94.7% |
| 15 | 99.0% |

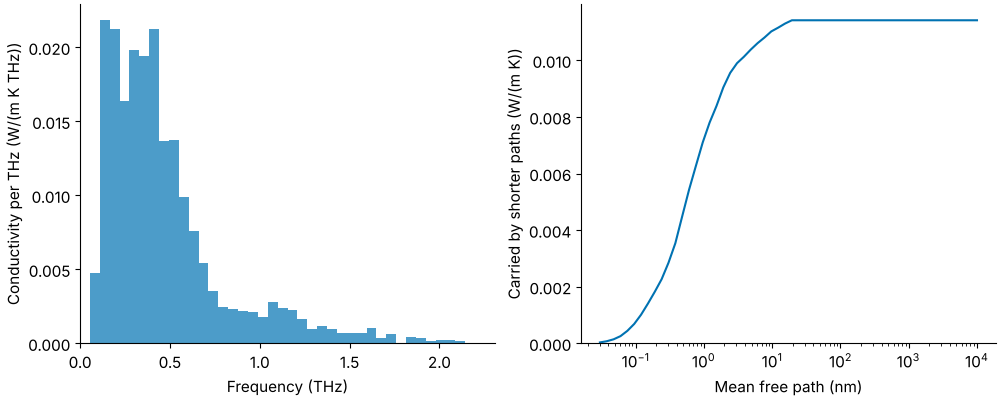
Which phonons of S188 carry the particle part of the conductivity at 300 K, by frequency (left) and accumulated over mean free path (right). Half of it comes from under 0.4 THz, and half from paths shorter than 0.66 nm.

Walls a distance L apart add a rate of about v/L to each mode. This is the mean conductivity with them, taking the terms between branches as unchanged, beside that of an isotopically pure crystal.

| T (K) | Large crystal | L = 10 nm | L = 30 nm | L = 100 nm | L = 1,000 nm | No isotopes |
| --- | --- | --- | --- | --- | --- | --- |
| 100 | 0.106 | 0.0982 | 0.102 | 0.105 | 0.106 | 0.106 |
| 300 | 0.0683 | 0.0670 | 0.0678 | 0.0681 | 0.0683 | 0.0683 |
| 600 | 0.0478 | 0.0474 | 0.0477 | 0.0478 | 0.0478 | 0.0478 |

#### Convergence

At 300 K, as means over directions in W/(m K):

| Run | Wave vectors | Range of the constants (Å) | As particles | Between branches | Total |
| --- | --- | --- | --- | --- | --- |
| Main | 1200 | 6.89 | 0.011 | 0.057 | 0.068 |
| Coarser mesh | 225 | 6.89 | 0.009 | 0.058 | 0.067 |
| Coarser mesh and shorter range | 225 | 5.64 | 0.021 | 0.068 | 0.088 |

The potential was tested against r²SCAN+rVV10 in a cell of 24 atoms of S188, at rest and with every atom moved at random by about 0.06 Å along each axis, one way and then the opposite way. The part of the forces that changes sign is harmonic, and the part that keeps its sign is anharmonic.

| Part | DFT's rms force (eV/Å) | The potential's over DFT's, by least squares | Rms miss |
| --- | --- | --- | --- |
| Harmonic | 0.0661 | 0.68 | 37% |
| Anharmonic | 0.0140 | 0.90 | 54% |

The runs' differences give an error bar on the mean at 300 K. Where the finer mesh gives more, what a mesh misses is taken to go as its spacing. The particle part goes as the harmonic constants to the power 3.5, over the square of the cubic ones, and the coherence roughly as the root of the harmonic ones. Scaling each set to match DFT's forces gives the last two rows.

| Source | Arithmetic | Change (W/(m K)) |
| --- | --- | --- |
| Mesh, carried on to an endless one | (0.068 − 0.067)/(∛(1200/225) − 1) | 0.001 |
| Range of the constants | 0.088 − 0.067 | 0.021 |
| The potential against DFT, in the particle part | 0.011 × (0.90²/0.68^3.5 − 1) | 0.023 |
| The potential against DFT, in the coherence | 0.057 × (1/√0.68 − 1) | 0.012 |

The root of the sum of their squares is 0.033 W/(m K).

A finite mesh misses the longest sound waves, and relaxation times treat collisions that keep the crystal momentum as if they resisted the flow. Both tend to make the value too low, and leaving out four-phonon scattering and defects makes it too high.

### The polymorph's values

At 300 K the mean is 0.07 ± 0.03 W/(m K). That bar is the mean's alone, and covers the mesh and the range of the third-order constants, and the potential's difference from DFT. It doesn't cover the harmonic supercell's size, four-phonon scattering, the shift of frequencies with temperature or defects, which may matter more.

At 300 K S188 conducts 0.0380, 0.0330 and 0.134 W/(m K) along its conventional axes a, b and c. Half of its particle part comes from mean free paths under 0.66 nm, and grains of 30 nm would bring the mean down to 0.0678 W/(m K).

In S188 a shorter range for the third-order constants changes the value by 31%, so it isn't converged in that range. In S188 the modes' widths at 300 K average 45% of their frequencies, counting none as over 100%, and modes wider than their frequency hold 0.4% of the heat capacity. The theory takes the widths to be small, so the value is far rougher than its bar. This is the lattice's part alone. If it is a metal, as in the DFT that relaxed it, the electrons carry heat too and scatter the phonons, and both are left out. For these phonons DFT's structure of S188 was relaxed afresh in PET-MAD, which changed it by 13.2% in volume and up to 0.66 Å in an atom's place. The phonons are those of the result, which can differ from the search's structure too. In S188 61% of the rms force at 100 K isn't harmonic, so its values at that temperature and above are rough. The values are for a perfect crystal, and assume that the phase survives at each temperature.

Further known sources of error: the Lorentzian lines, which overstate the terms between branches.

## Local structure and the atoms' vibrations of polymorph S188

The potential here is PET-MAD (pet-mad-s v1.6.0), an open one that learned r²SCAN and covers these elements. It has no spin–orbit coupling, and no bar covers that. Fr is given a mass of 223.02, and the heat and damage of radioactive decay are left out.

Total scattering and X-ray absorption fine structure see distances between atoms, blurred by vibration. Neighbours tend to move together, so the blur is less than their separate motions would give. For two atoms joined by the unit vector d, the mean square relative displacement is σ² = d·U₁·d + d·U₂·d − 2⟨(d·u₁)(d·u₂)⟩, where U is an atom's own mean square displacement and the last term is summed over all the phonons with their phases.

### Polymorph S188

The phonons are PET-MAD's, from a supercell of 144 atoms and a mesh of 24×24×2 wave vectors. Distances are those of its static structure, with no thermal expansion.

#### Near contacts

Each row is a set of contacts that symmetry makes equal, in the first shell of its two elements. Two elements are listed if their shortest distance is within 1.25 times the larger of their nearest-neighbour distances. A shell ends at the widest gap in their distances that begins within 1.35 times the shortest. σ² is in Å². The last column is the share of the two atoms' separate motion at 300 K that their moving together removes.

| Pair | Length (Å) | In the primitive cell | σ² at 20 K | σ² at 100 K | σ² at 200 K | σ² at 300 K | σ² at 450 K | σ² at 600 K | Correlation |
| --- | --- | --- | --- | --- | --- | --- | --- | --- | --- |
| Hg–Hg | 3.107 | 1 | 0.0050 | 0.0165 | 0.0323 | 0.0483 | 0.0723 | 0.0964 | 48% |
| Hg–Hg | 3.185 | 1 | 0.0070 | 0.0262 | 0.0518 | 0.0776 | 0.1162 | 0.1549 | 29% |
| Hg–Hg | 3.193 | 1 | 0.0073 | 0.0280 | 0.0554 | 0.0829 | 0.1242 | 0.1656 | 28% |
| Fr–Hg | 3.867 | 1 | 0.0045 | 0.0147 | 0.0288 | 0.0430 | 0.0644 | 0.0858 | 54% |
| Fr–Hg | 3.875 | 1 | 0.0046 | 0.0153 | 0.0300 | 0.0448 | 0.0671 | 0.0895 | 53% |
| Fr–Hg | 3.882 | 1 | 0.0047 | 0.0154 | 0.0303 | 0.0453 | 0.0678 | 0.0904 | 52% |
| Fr–Hg | 3.897 | 1 | 0.0050 | 0.0169 | 0.0333 | 0.0498 | 0.0746 | 0.0994 | 52% |
| Fr–Hg | 3.899 | 1 | 0.0049 | 0.0164 | 0.0323 | 0.0483 | 0.0723 | 0.0963 | 53% |
| Fr–Hg | 3.910 | 1 | 0.0052 | 0.0178 | 0.0351 | 0.0524 | 0.0785 | 0.1047 | 52% |
| Fr–Hg | 3.917 | 1 | 0.0052 | 0.0179 | 0.0353 | 0.0528 | 0.0791 | 0.1055 | 52% |
| Fr–Hg | 3.928 | 1 | 0.0052 | 0.0178 | 0.0350 | 0.0523 | 0.0783 | 0.1044 | 51% |
| Fr–Hg | 3.933 | 1 | 0.0052 | 0.0181 | 0.0356 | 0.0532 | 0.0798 | 0.1063 | 52% |
| Fr–Hg | 3.934 | 1 | 0.0054 | 0.0191 | 0.0377 | 0.0564 | 0.0845 | 0.1126 | 52% |
| Fr–Hg | 3.940 | 1 | 0.0054 | 0.0187 | 0.0369 | 0.0551 | 0.0826 | 0.1101 | 51% |
| Fr–Hg | 3.941 | 1 | 0.0053 | 0.0185 | 0.0365 | 0.0545 | 0.0817 | 0.1089 | 51% |
| Fr–Fr | 4.602 | 1 | 0.0046 | 0.0156 | 0.0307 | 0.0459 | 0.0688 | 0.0917 | 34% |

Where a shell is narrow, a measurement sees its thermal σ² and the static variance of its lengths added together. By kind, and split at any gap of over 0.2 Å, these are:

| Pair | Contacts in the primitive cell | Mean length (Å) | Static variance (Å²) | Thermal σ² at 20 K (Å²) | At 300 K | Range of lengths (Å) | Range of σ² at 300 K |
| --- | --- | --- | --- | --- | --- | --- | --- |
| Hg–Hg | 3 | 3.162 | 0.0015 | 0.0064 | 0.0696 | 3.107 to 3.193 | 0.0483 to 0.0829 |
| Fr–Hg | 12 | 3.910 | 0.0006 | 0.0050 | 0.0507 | 3.867 to 3.941 | 0.0430 to 0.0564 |
| Fr–Fr | 1 | 4.602 | 0.0000 | 0.0046 | 0.0459 | 4.602 to 4.602 | 0.0459 to 0.0459 |

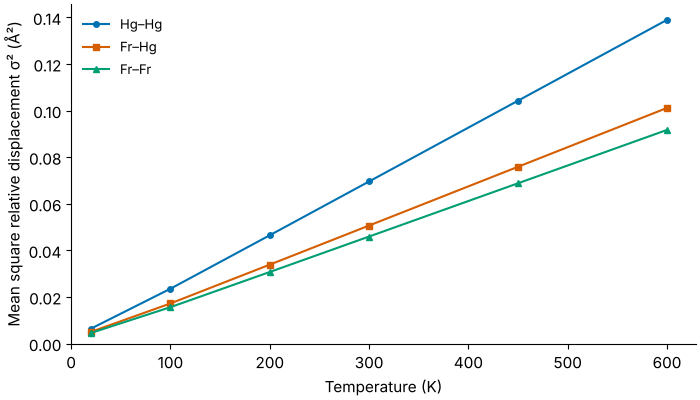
The mean σ² of each kind of near contact in S188. A stiff bond has a small value that rises slowly.

#### Pair distribution

Every pair within 13.5 Å adds a Gaussian of variance σ² at its distance. With ρᵢⱼ(r) the pairs of two elements per Å and per atom, each counted from both of its atoms, ρ the atoms per Å³ and w an element's weight, G(r) = Σ wᵢ·wⱼ·ρᵢⱼ(r)/(⟨w⟩²·r) − 4πr·ρ. Here ρ = 1/105.983. For X-rays w is taken as the atomic number. At 300 K, in 1/Å²:

| r (Å) | X-rays |
| --- | --- |
| 1.20 | −0.14 |
| 1.30 | −0.15 |
| 1.40 | −0.17 |
| 1.50 | −0.18 |
| 1.60 | −0.19 |
| 1.70 | −0.20 |
| 1.80 | −0.21 |
| 1.90 | −0.23 |
| 2.00 | −0.24 |
| 2.10 | −0.25 |
| 2.20 | −0.26 |
| 2.30 | −0.27 |
| 2.40 | −0.28 |
| 2.50 | −0.29 |
| 2.60 | −0.28 |
| 2.70 | −0.27 |
| 2.80 | −0.24 |
| 2.90 | −0.20 |
| 3.00 | −0.17 |
| 3.10 | −0.16 |
| 3.20 | −0.17 |
| 3.30 | −0.20 |
| 3.40 | −0.20 |
| 3.50 | −0.15 |
| 3.60 | −0.02 |
| 3.70 | 0.18 |
| 3.80 | 0.35 |
| 3.90 | 0.40 |
| 4.00 | 0.30 |
| 4.10 | 0.10 |
| 4.20 | −0.12 |
| 4.30 | −0.27 |
| 4.40 | −0.34 |
| 4.50 | −0.35 |
| 4.60 | −0.32 |
| 4.70 | −0.28 |
| 4.80 | −0.22 |
| 4.90 | −0.13 |
| 5.00 | 0.00 |
| 5.10 | 0.17 |
| 5.20 | 0.39 |
| 5.30 | 0.65 |
| 5.40 | 0.90 |
| 5.50 | 1.08 |
| 5.60 | 1.12 |
| 5.70 | 1.02 |
| 5.80 | 0.82 |
| 5.90 | 0.60 |
| 6.00 | 0.41 |
| 6.10 | 0.29 |
| 6.20 | 0.25 |
| 6.30 | 0.19 |
| 6.40 | 0.08 |
| 6.50 | −0.06 |
| 6.60 | −0.16 |
| 6.70 | −0.20 |
| 6.80 | −0.20 |
| 6.90 | −0.19 |
| 7.00 | −0.19 |
| 7.10 | −0.21 |
| 7.20 | −0.25 |
| 7.30 | −0.30 |
| 7.40 | −0.36 |
| 7.50 | −0.40 |
| 7.60 | −0.43 |
| 7.70 | −0.44 |
| 7.80 | −0.42 |
| 7.90 | −0.39 |
| 8.00 | −0.34 |

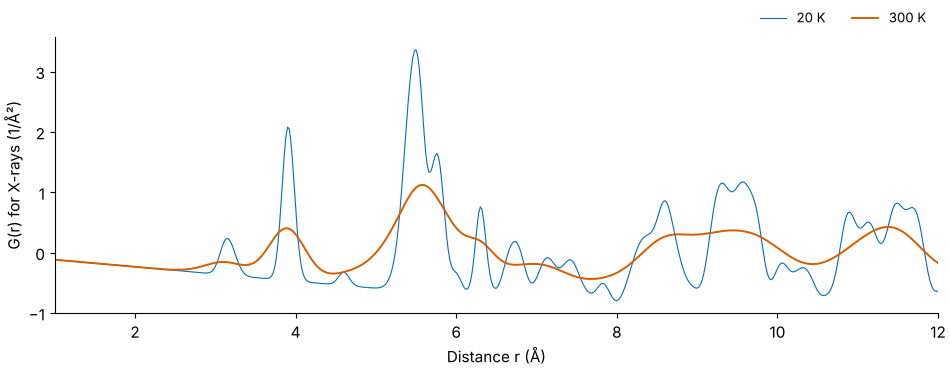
The reduced pair distribution function of S188 at 20 and 300 K, weighted for X-rays. The peaks' widths come from harmonic vibration alone, with no instrument's blur.

#### Kinetic energies and isotopes

An atom's kinetic energy K is half of its share of every mode's energy, and its mean force constant is its mass times its mean square angular frequency. K exceeds the classical 3kT/2 by an amount that, when hot, goes as the force constant over the mass, so among one element's sites the stiffest draws the heavy isotopes most. Modes too soft to count elsewhere are given their classical energy here. For a nominal isotope one unit heavier than the element's mean mass m, whether or not it has one, ln β = (K/kT − 3/2)/(m + 1), to first order in the mass. For the first site below at 300 K that is (38.875/25.852 − 1.5)/(200.59 + 1) = 0.02×10⁻³. Between two phases at equilibrium the difference of their 1000 ln β is the vibrational part of the fractionation, per thousand. In the heaviest elements the nucleus's size matters more.

| Element | Atoms | Nearest neighbour (Å) | K at 20 K (meV) | K at 300 K | K at 600 K | Force constant (N/m) | 1000 ln β at 300 K | At 600 K |
| --- | --- | --- | --- | --- | --- | --- | --- | --- |
| Hg | 1 | 3.107 | 3.876 | 38.875 | 77.605 | 15 | 0.02 | 0.00 |
| Hg | 1 | 3.107 | 3.877 | 38.875 | 77.605 | 15 | 0.02 | 0.00 |
| Fr | 1 | 3.867 | 4.146 | 38.902 | 77.618 | 22 | 0.02 | 0.01 |
| Fr | 1 | 5.428 | 3.572 | 38.854 | 77.594 | 14 | 0.01 | 0.00 |
| Fr | 1 | 5.428 | 3.709 | 38.870 | 77.602 | 16 | 0.02 | 0.00 |
| Fr | 1 | 5.428 | 3.738 | 38.870 | 77.602 | 16 | 0.02 | 0.00 |
| Fr | 1 | 5.428 | 3.634 | 38.862 | 77.598 | 15 | 0.01 | 0.00 |
| Fr | 1 | 5.428 | 3.552 | 38.854 | 77.594 | 13 | 0.01 | 0.00 |
| Fr | 1 | 5.428 | 3.873 | 38.882 | 77.608 | 18 | 0.02 | 0.00 |
| Fr | 1 | 5.428 | 3.582 | 38.857 | 77.595 | 14 | 0.01 | 0.00 |
| Fr | 1 | 5.428 | 3.692 | 38.866 | 77.600 | 16 | 0.02 | 0.00 |
| Fr | 1 | 3.875 | 4.000 | 38.889 | 77.611 | 20 | 0.02 | 0.00 |

### Limits

As a test, six supercells were drawn from the harmonic phonons' own distribution of displacements, with zero-point motion. This is the rms force that the harmonic constants miss in them, as a share of the whole, at the first of 100, 300 and 600 K where it passes 40%. A large share need not shift an element's mean frequency much.

| T (K) | All atoms of S188 | Hg | Fr |
| --- | --- | --- | --- |
| 100 | 61% | 53% | 65% |

The motion is harmonic, so the peaks are symmetric. These values have no error bar of their own. For these phonons DFT's structure of S188 was relaxed afresh in PET-MAD, which changed it by 13.2% in volume and up to 0.66 Å in an atom's place. The phonons are those of the result, which can differ from the search's structure too. In S188 61% of the rms force at 100 K isn't harmonic, so its values at that temperature and above are rough. The list of Fr–Fr contacts stops at a gap after 4.602 Å. The next, at 5.428 Å, is still a close one, so the count doesn't give the coordination number. No neutron scattering length is tabulated for Fr in pymatgen, so no G(r) is given for neutrons.

## Optical properties of Fr5Hg in polymorph S188

It is one ordered structure, in space group P1.

#### Set-up

The cell has 24 atoms, and these vectors in Å, which fix the axes x, y and z and all fractional coordinates: a₁ = (5.2050, 0.0000, 0.0000); a₂ = (0.1662, 9.5891, 0.0000); a₃ = (2.1287, 2.8053, 45.0043). The ground state is that of r²SCAN+rVV10 in VASP, at 600 eV on a 7×4×1 mesh, with 260 valence electrons.

```
       N       E                     dE             d eps       ncg     rms          rms(c)
DAV:   1    -0.143541830465E+04   -0.14354E+04   -0.94942E+00  5775   0.850E+00    0.171E+01
DAV:   2    -0.143487146556E+04    0.54684E+00   -0.53548E+00  7605   0.345E+00    0.482E+00
DAV:   3    -0.143490044896E+04   -0.28983E-01   -0.18104E-01  7110   0.101E+00    0.306E+00
DAV:   4    -0.143490093565E+04   -0.48670E-03   -0.68649E-02  7950   0.544E-01    0.150E+00
DAV:   5    -0.143490531363E+04   -0.43780E-02   -0.16671E-02  7065   0.284E-01    0.355E-01
DAV:   6    -0.143490672460E+04   -0.14110E-02   -0.35139E-03  7230   0.151E-01    0.161E-01
DAV:   7    -0.143490717927E+04   -0.45466E-03   -0.74315E-04  7635   0.678E-02    0.727E-02
DAV:   8    -0.143490749146E+04   -0.31219E-03   -0.46161E-04  5430   0.569E-02    0.399E-02
DAV:   9    -0.143490754752E+04   -0.56066E-04   -0.85953E-05  5610   0.245E-02    0.159E-02
DAV:  10    -0.143490757791E+04   -0.30384E-04   -0.24364E-05  3795   0.156E-02    0.125E-02
DAV:  11    -0.143490760996E+04   -0.32055E-04   -0.68417E-05  4770   0.242E-02    0.634E-03
DAV:  12    -0.143490761304E+04   -0.30818E-05   -0.63427E-06  4290   0.936E-03
   1 F= -.14349076E+04 E0= -.14348486E+04  d E =-.117946E+00
```

Its density was then held while many empty bands were found on other meshes. ε₂ is the sum of the squared dipoles of all the vertical transitions at each energy, broadened by Gaussians of 0.2 eV, and ε₁ follows from it by the Kramers–Kronig relation. This treats electrons and holes as independent, so it has no excitons, no local fields and no transitions that need a phonon. These are the optical run's main settings.

```
ENCUT = 600
NBANDS = 734
ISMEAR = 0
SIGMA = 0.2
METAGGA = R2SCAN
LUSE_VDW = True
BPARAM = 11.95
CPARAM = 0.0093
ICHARG = 11
LOPTICS = True
OMEGAMAX = 120
NEDOS = 12001
CSHIFT = 0.01
```

#### Convergence

Bands cross the Fermi level, so there is no gap, and the free electrons screen light with a plasma energy ωp, which their velocities at the Fermi level set. The run has no spin. Magnetic order or a larger cell, which it doesn't allow, could open a gap. A run is complete up to its top band's lowest level, measured from the Fermi level, and VASP rounds the number of bands up to suit its processors.

On the 4×2×2 mesh VASP gives this tensor of ωp², in eV²:

```
 plasma frequency squared (from intraband transitions)
       1.749      -0.202       0.166
      -0.202       0.818       0.016
       0.166       0.016       1.227
```

On the 4×3×2 mesh VASP gives this tensor of ωp², in eV²:

```
 plasma frequency squared (from intraband transitions)
       5.140      -0.175       0.109
      -0.175       4.523      -0.167
       0.109      -0.167       4.311
```

On the 5×3×2 mesh VASP gives this tensor of ωp², in eV²:

```
 plasma frequency squared (from intraband transitions)
       5.018       0.066       0.030
       0.066       4.864       0.026
       0.030       0.026       3.400
```

| Mesh | Distinct points | Bands | Complete to (eV) | ωp² along x (eV²) | Along y | Along z |
| --- | --- | --- | --- | --- | --- | --- |
| 4×2×2 | 12 | 780 | 20.46 | 1.75 | 0.82 | 1.23 |
| 4×3×2 | 14 | 780 | 20.48 | 5.14 | 4.52 | 4.31 |
| 5×3×2 | 16 | 780 | 20.58 | 5.02 | 4.86 | 3.40 |

A metal's sums are rough, so the meshes are averaged. The free electrons add −ωp² / (ω (ω + iγ)) to the tensor, with an assumed damping γ of 0.1 eV. VASP's mean ωp² is 3.450 eV², whose root is 1.86 eV. That is rough, and its filling is smeared by 0.2 eV. The calculation of the carriers, which interpolates the bands to a far denser mesh, gave principal plasma energies of 1.573, 1.959 and 2.261 eV. Those are used from here on, along their own axes: 1.573 eV along (0.01, -0.09, 1.00), 1.959 eV along (-0.06, 0.99, 0.09) and 2.261 eV along (1.00, 0.06, 0.00).

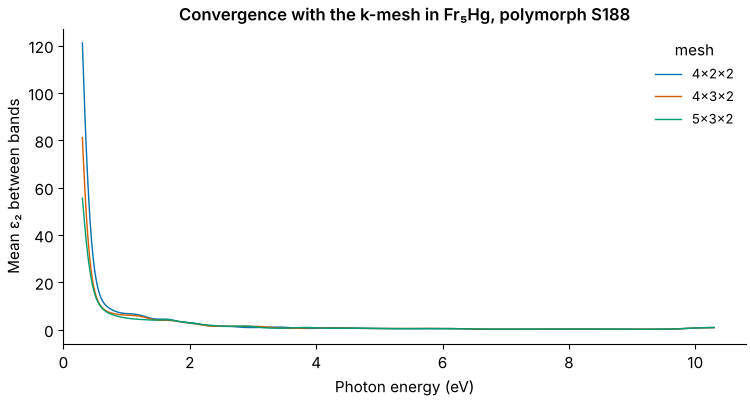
The mean ε₂ of transitions between bands on each k-mesh, as calculated, with no shift and no further smoothing.

#### The spectrum

 These are rows of VASP's imaginary part, every 0.1 eV and then every 0.5, on the 5×3×2 mesh, which has only the transitions between bands.

```
  frequency dependent IMAGINARY DIELECTRIC FUNCTION (independent particle, no local field effects) density-density
     E(ev)      X         Y         Z
    0.100000   23.184670   79.206664  107.158079
    0.200000   30.889226   90.942805  126.770959
    0.300000   25.634750   59.120238   81.785170
    0.400000   18.024137   30.014792   37.171036
    0.500000   12.820450   15.327296   15.914462
    0.600000    9.571855    9.226130    9.341184
    0.700000    7.256999    6.632778    7.733651
    0.800000    5.563695    5.440694    7.260329
    0.900000    4.546526    4.769784    6.846435
    1.000000    4.123149    4.316669    6.235642
    1.100000    3.983565    4.095219    5.579885
    1.200000    3.931074    4.085124    5.014715
    1.300000    3.930952    4.200895    4.410563
    1.400000    3.938639    4.513002    3.732944
    1.500000    3.932025    5.211250    3.163691
    1.600000    3.874476    5.986383    2.804855
    1.700000    3.717556    5.942603    2.571119
    1.800000    3.620089    4.886773    2.329321
    1.900000    3.717476    3.684681    2.052509
    2.000000    3.651596    2.965300    1.802632
    2.100000    3.062912    2.703298    1.633598
    2.200000    2.266238    2.686507    1.529249
    2.300000    1.727472    2.612386    1.429056
    2.400000    1.478363    2.293853    1.319157
    2.500000    1.368720    1.944002    1.227329
    2.600000    1.383135    1.787664    1.157854
    2.700000    1.627388    1.712009    1.085666
    2.800000    2.087017    1.579826    0.984515
    2.900000    2.371586    1.401246    0.848920
    3.000000    2.084597    1.179624    0.696463
    3.100000    1.453761    0.962969    0.557321
    3.200000    0.972334    0.838879    0.452675
    3.300000    0.760628    0.789609    0.384373
    3.400000    0.705047    0.759982    0.347798
    3.500000    0.762112    0.776676    0.337480
    3.600000    0.932008    0.893687    0.344943
    3.700000    1.140770    1.073303    0.364753
    3.800000    1.254263    1.172816    0.401682
    3.900000    1.170380    1.087451    0.461988
    4.000000    0.914281    0.867775    0.546057
    4.100000    0.655732    0.638315    0.656384
    4.200000    0.535973    0.472112    0.781787
    4.300000    0.546319    0.378161    0.881105
    4.400000    0.599455    0.339632    0.928724
    4.500000    0.615155    0.338878    0.941890
    4.600000    0.562979    0.354916    0.935566
    4.700000    0.473520    0.361198    0.909198
    4.800000    0.393834    0.349600    0.864523
    4.900000    0.349734    0.337340    0.794540
    5.000000    0.345036    0.341379    0.697376
    5.100000    0.366666    0.359608    0.612221
    5.200000    0.397396    0.376319    0.589404
    5.300000    0.422964    0.381418    0.630840
    5.400000    0.428398    0.377915    0.693208
    5.500000    0.404798    0.369975    0.728554
    5.600000    0.358027    0.359119    0.719166
    5.700000    0.305707    0.351837    0.687635
    5.800000    0.266105    0.355100    0.672255
    5.900000    0.246591    0.364729    0.687459
    6.000000    0.242369    0.363319    0.715984
    6.100000    0.245822    0.334430    0.732807
    6.200000    0.251573    0.282952    0.703397
    6.300000    0.254339    0.231722    0.603733
    6.400000    0.253860    0.194655    0.475123
    6.500000    0.252185    0.170104    0.381733
    6.600000    0.242983    0.156884    0.330692
    6.700000    0.223420    0.154674    0.290206
    6.800000    0.204987    0.158201    0.247759
    6.900000    0.200015    0.165626    0.212479
    7.000000    0.207910    0.179764    0.190223
    7.100000    0.219459    0.200490    0.181589
    7.200000    0.226785    0.223906    0.185251
    7.300000    0.224890    0.241781    0.196586
    7.400000    0.215141    0.245992    0.210314
    7.500000    0.206494    0.242059    0.224707
    7.600000    0.205767    0.244105    0.240117
    7.700000    0.211079    0.249801    0.253432
    7.800000    0.218063    0.246127    0.262652
    7.900000    0.228382    0.234176    0.272132
    8.000000    0.244889    0.224552    0.285498
    8.100000    0.257962    0.223127    0.302899
    8.200000    0.251606    0.226366    0.321488
    8.300000    0.225199    0.225957    0.335528
    8.400000    0.194785    0.220973    0.342388
    8.500000    0.174785    0.213655    0.342435
    8.600000    0.168672    0.199311    0.333558
    8.700000    0.172286    0.179619    0.311157
    8.800000    0.176735    0.165519    0.274085
    8.900000    0.175514    0.158069    0.232711
    9.000000    0.171019    0.150752    0.203865
    9.100000    0.168646    0.144714    0.191601
    9.200000    0.170315    0.146168    0.187692
    9.300000    0.176436    0.157930    0.190736
    9.400000    0.188957    0.178955    0.203883
    9.500000    0.210133    0.208269    0.224774
    9.600000    0.247474    0.248942    0.254185
    9.700000    0.318857    0.314658    0.304584
    9.800000    0.436799    0.427203    0.395669
    9.900000    0.587073    0.585119    0.527095
   10.000000    0.730639    0.735661    0.658592
   10.100000    0.838021    0.821441    0.757729
   10.200000    0.911115    0.855400    0.836343
   10.300000    0.953750    0.884954    0.901580
   10.500000    0.914495    0.915959    0.926732
   11.000000    1.201743    1.271526    1.196349
   11.500000    1.605686    1.639615    1.597761
   12.000000    1.727382    1.437864    1.796011
   12.500000    1.306134    1.220590    1.291424
   13.000000    1.283971    1.342101    1.260789
   13.500000    1.626476    1.438717    1.450497
   14.000000    1.264061    1.409804    1.408415
   14.500000    1.411116    1.549581    1.623653
   15.000000    1.629326    1.650000    1.592450
   15.500000    1.348012    1.860791    1.412205
   16.000000    1.145144    1.103724    1.240421
   16.500000    1.108087    0.874322    0.983270
   17.000000    0.895752    0.684019    0.745468
   17.500000    0.665564    0.629150    0.641934
   18.000000    0.459955    0.494698    0.482873
   18.500000    0.395180    0.434639    0.427702
   19.000000    0.308828    0.394370    0.406887
   19.500000    0.289497    0.361930    0.357381
   20.000000    0.434277    0.298814    0.299482
```

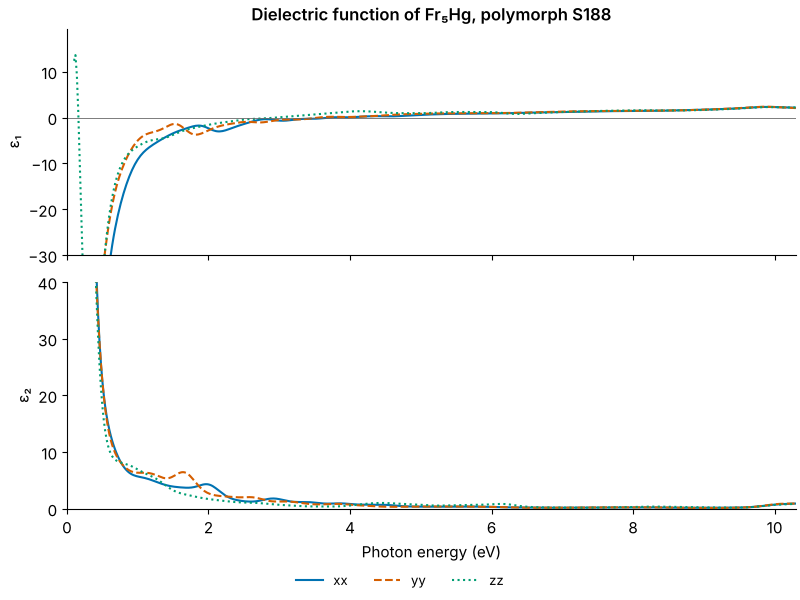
The real (top) and imaginary (bottom) diagonal parts of the dielectric tensor from independent transitions in r²SCAN+rVV10, with the free electrons' term. It is drawn from 0.1 eV, with the scales cut.

The table gives the tensor that results, in the axes above, each value as a mean over 0.02 eV. The complex index is n + ik = √ε, the absorption coefficient is α = 4πk/λ, and the reflectance face on is |(√ε − 1)/(√ε + 1)|². In the table n, k and α are those of the mean of the tensor's diagonal, and R is the mean over its three principal polarisations.

| Energy (eV) | ε₁ xx | ε₁ yy | ε₁ zz | ε₂ xx | ε₂ yy | ε₂ zz | n | k | α (1/µm) | R (%) |
| --- | --- | --- | --- | --- | --- | --- | --- | --- | --- | --- |
| 0.2 | -85.36 | -45.61 | -19.74 | 224.18 | 144.74 | 161.50 | 8.172 | 10.818 | 21.93 | 83.4 |
| 0.3 | -100.41 | -54.36 | -56.75 | 113.39 | 85.78 | 96.59 | 5.035 | 9.791 | 29.77 | 84.4 |
| 0.4 | -75.31 | -47.66 | -53.35 | 47.72 | 44.38 | 43.41 | 2.771 | 8.152 | 33.05 | 85.9 |
| 0.5 | -48.38 | -34.01 | -35.20 | 22.59 | 22.50 | 18.19 | 1.630 | 6.470 | 32.79 | 86.4 |
| 0.6 | -32.09 | -22.51 | -21.07 | 13.88 | 13.12 | 10.31 | 1.204 | 5.164 | 31.41 | 84.4 |
| 0.7 | -22.68 | -15.02 | -13.28 | 9.82 | 9.36 | 8.49 | 1.082 | 4.262 | 30.24 | 80.0 |
| 0.8 | -16.51 | -10.35 | -9.37 | 7.45 | 7.57 | 8.01 | 1.057 | 3.632 | 29.45 | 74.8 |
| 0.9 | -12.13 | -7.18 | -7.40 | 6.19 | 6.64 | 7.58 | 1.073 | 3.171 | 28.92 | 69.4 |
| 1.0 | -9.15 | -5.02 | -6.27 | 5.70 | 6.35 | 6.93 | 1.114 | 2.838 | 28.77 | 64.0 |
| 1.1 | -7.30 | -3.80 | -5.45 | 5.42 | 6.36 | 6.27 | 1.150 | 2.615 | 29.15 | 59.7 |
| 1.2 | -6.08 | -3.24 | -4.94 | 5.04 | 6.19 | 5.70 | 1.145 | 2.463 | 29.95 | 57.2 |
| 1.3 | -5.09 | -2.78 | -4.70 | 4.57 | 5.72 | 4.98 | 1.096 | 2.322 | 30.60 | 55.5 |
| 1.4 | -4.20 | -2.05 | -4.36 | 4.17 | 5.37 | 4.06 | 1.052 | 2.155 | 30.58 | 53.1 |
| 1.5 | -3.43 | -1.43 | -3.76 | 3.91 | 5.70 | 3.25 | 1.070 | 2.004 | 30.47 | 50.5 |
| 1.6 | -2.81 | -1.75 | -3.11 | 3.77 | 6.37 | 2.75 | 1.105 | 1.944 | 31.53 | 49.1 |
| 1.7 | -2.29 | -2.93 | -2.61 | 3.70 | 6.21 | 2.44 | 1.064 | 1.935 | 33.33 | 48.6 |
| 1.8 | -1.85 | -3.70 | -2.24 | 3.83 | 4.93 | 2.17 | 0.969 | 1.880 | 34.30 | 48.4 |
| 1.9 | -1.80 | -3.48 | -1.90 | 4.20 | 3.54 | 1.91 | 0.899 | 1.789 | 34.45 | 48.3 |
| 2.0 | -2.35 | -2.79 | -1.58 | 4.29 | 2.72 | 1.71 | 0.846 | 1.718 | 34.83 | 48.1 |
| 2.1 | -2.94 | -2.15 | -1.31 | 3.65 | 2.36 | 1.55 | 0.764 | 1.648 | 35.08 | 47.5 |
| 2.2 | -2.94 | -1.70 | -1.08 | 2.66 | 2.21 | 1.40 | 0.680 | 1.539 | 34.32 | 46.5 |
| 2.3 | -2.47 | -1.40 | -0.86 | 1.92 | 2.11 | 1.26 | 0.629 | 1.405 | 32.75 | 44.7 |
| 2.4 | -1.92 | -1.16 | -0.64 | 1.53 | 2.03 | 1.15 | 0.617 | 1.272 | 30.95 | 41.3 |
| 2.5 | -1.41 | -0.97 | -0.45 | 1.33 | 2.02 | 1.10 | 0.638 | 1.162 | 29.45 | 37.0 |
| 2.6 | -0.95 | -0.96 | -0.32 | 1.26 | 2.04 | 1.07 | 0.667 | 1.091 | 28.74 | 32.9 |
| 2.7 | -0.55 | -1.06 | -0.24 | 1.37 | 1.86 | 1.01 | 0.679 | 1.039 | 28.42 | 29.6 |
| 2.8 | -0.36 | -0.99 | -0.17 | 1.62 | 1.53 | 0.91 | 0.685 | 0.988 | 28.03 | 28.0 |
| 2.9 | -0.47 | -0.74 | -0.07 | 1.81 | 1.31 | 0.79 | 0.687 | 0.948 | 27.86 | 26.7 |
| 3.0 | -0.67 | -0.52 | 0.05 | 1.69 | 1.27 | 0.69 | 0.670 | 0.909 | 27.65 | 25.1 |
| 3.1 | -0.66 | -0.44 | 0.17 | 1.41 | 1.28 | 0.61 | 0.646 | 0.853 | 26.80 | 23.6 |
| 3.2 | -0.49 | -0.44 | 0.29 | 1.23 | 1.20 | 0.54 | 0.632 | 0.783 | 25.40 | 21.7 |
| 3.3 | -0.32 | -0.41 | 0.41 | 1.19 | 1.04 | 0.47 | 0.633 | 0.712 | 23.81 | 19.6 |
| 3.4 | -0.27 | -0.28 | 0.55 | 1.18 | 0.88 | 0.42 | 0.641 | 0.643 | 22.15 | 17.7 |
| 3.5 | -0.26 | -0.10 | 0.69 | 1.08 | 0.78 | 0.40 | 0.660 | 0.571 | 20.26 | 15.5 |
| 3.6 | -0.16 | 0.06 | 0.81 | 0.95 | 0.77 | 0.39 | 0.700 | 0.503 | 18.37 | 12.9 |
| 3.7 | -0.01 | 0.16 | 0.93 | 0.90 | 0.82 | 0.39 | 0.758 | 0.465 | 17.42 | 10.5 |
| 3.8 | 0.07 | 0.17 | 1.06 | 0.94 | 0.86 | 0.40 | 0.802 | 0.457 | 17.61 | 9.8 |
| 3.9 | 0.06 | 0.13 | 1.20 | 0.93 | 0.83 | 0.46 | 0.817 | 0.452 | 17.88 | 10.3 |
| 4.0 | 0.06 | 0.12 | 1.31 | 0.84 | 0.72 | 0.56 | 0.826 | 0.429 | 17.38 | 10.5 |
| 4.1 | 0.14 | 0.18 | 1.37 | 0.75 | 0.62 | 0.70 | 0.852 | 0.404 | 16.78 | 9.5 |
| 4.2 | 0.23 | 0.24 | 1.37 | 0.72 | 0.55 | 0.83 | 0.879 | 0.399 | 16.96 | 8.3 |
| 4.3 | 0.28 | 0.30 | 1.31 | 0.72 | 0.48 | 0.95 | 0.891 | 0.402 | 17.53 | 7.5 |
| 4.4 | 0.30 | 0.38 | 1.20 | 0.72 | 0.40 | 1.02 | 0.888 | 0.401 | 17.87 | 6.7 |
| 4.5 | 0.29 | 0.49 | 1.08 | 0.69 | 0.35 | 1.01 | 0.878 | 0.389 | 17.75 | 6.1 |
| 4.6 | 0.27 | 0.60 | 1.00 | 0.60 | 0.34 | 0.95 | 0.869 | 0.363 | 16.92 | 5.5 |
| 4.7 | 0.32 | 0.68 | 0.96 | 0.49 | 0.35 | 0.88 | 0.873 | 0.328 | 15.63 | 4.6 |
| 4.8 | 0.42 | 0.74 | 0.95 | 0.42 | 0.37 | 0.82 | 0.889 | 0.300 | 14.59 | 3.6 |
| 4.9 | 0.51 | 0.78 | 0.94 | 0.38 | 0.38 | 0.76 | 0.906 | 0.281 | 13.94 | 2.9 |
| 5.0 | 0.58 | 0.81 | 0.94 | 0.37 | 0.38 | 0.70 | 0.920 | 0.262 | 13.29 | 2.3 |
| 5.1 | 0.65 | 0.85 | 0.97 | 0.36 | 0.39 | 0.61 | 0.938 | 0.242 | 12.50 | 1.8 |
| 5.2 | 0.70 | 0.88 | 1.04 | 0.36 | 0.40 | 0.56 | 0.963 | 0.227 | 11.98 | 1.5 |
| 5.3 | 0.75 | 0.90 | 1.13 | 0.36 | 0.41 | 0.55 | 0.988 | 0.224 | 12.02 | 1.4 |
| 5.4 | 0.79 | 0.91 | 1.18 | 0.37 | 0.41 | 0.58 | 1.006 | 0.227 | 12.43 | 1.4 |
| 5.5 | 0.81 | 0.91 | 1.21 | 0.38 | 0.41 | 0.62 | 1.016 | 0.231 | 12.89 | 1.5 |
| 5.6 | 0.83 | 0.92 | 1.21 | 0.38 | 0.39 | 0.65 | 1.021 | 0.233 | 13.24 | 1.5 |
| 5.7 | 0.84 | 0.94 | 1.21 | 0.38 | 0.38 | 0.67 | 1.024 | 0.233 | 13.47 | 1.5 |
| 5.8 | 0.85 | 0.95 | 1.21 | 0.37 | 0.37 | 0.69 | 1.027 | 0.232 | 13.62 | 1.4 |
| 5.9 | 0.85 | 0.95 | 1.21 | 0.35 | 0.35 | 0.72 | 1.028 | 0.230 | 13.77 | 1.4 |
| 6.0 | 0.87 | 0.96 | 1.18 | 0.31 | 0.33 | 0.78 | 1.027 | 0.231 | 14.02 | 1.5 |
| 6.1 | 0.89 | 0.97 | 1.09 | 0.27 | 0.29 | 0.84 | 1.018 | 0.231 | 14.26 | 1.5 |
| 6.2 | 0.93 | 0.99 | 0.93 | 0.25 | 0.25 | 0.82 | 0.999 | 0.220 | 13.82 | 1.5 |
| 6.3 | 0.98 | 1.02 | 0.80 | 0.23 | 0.22 | 0.67 | 0.985 | 0.189 | 12.09 | 1.2 |
| 6.4 | 1.01 | 1.07 | 0.79 | 0.22 | 0.19 | 0.49 | 0.991 | 0.150 | 9.74 | 0.8 |
| 6.5 | 1.05 | 1.12 | 0.87 | 0.21 | 0.18 | 0.35 | 1.013 | 0.121 | 8.00 | 0.5 |
| 6.6 | 1.08 | 1.16 | 0.96 | 0.20 | 0.18 | 0.28 | 1.038 | 0.106 | 7.09 | 0.4 |
| 6.7 | 1.11 | 1.20 | 1.03 | 0.19 | 0.18 | 0.24 | 1.059 | 0.097 | 6.57 | 0.3 |
| 6.8 | 1.14 | 1.23 | 1.10 | 0.18 | 0.17 | 0.22 | 1.079 | 0.089 | 6.14 | 0.3 |
| 6.9 | 1.19 | 1.26 | 1.15 | 0.18 | 0.17 | 0.21 | 1.099 | 0.084 | 5.87 | 0.4 |
| 7.0 | 1.22 | 1.30 | 1.20 | 0.18 | 0.17 | 0.20 | 1.118 | 0.083 | 5.86 | 0.5 |
| 7.1 | 1.25 | 1.34 | 1.25 | 0.19 | 0.19 | 0.19 | 1.134 | 0.084 | 6.01 | 0.6 |
| 7.2 | 1.27 | 1.36 | 1.30 | 0.20 | 0.20 | 0.18 | 1.147 | 0.085 | 6.18 | 0.6 |
| 7.3 | 1.29 | 1.38 | 1.34 | 0.20 | 0.22 | 0.18 | 1.160 | 0.086 | 6.34 | 0.7 |
| 7.4 | 1.31 | 1.39 | 1.39 | 0.19 | 0.23 | 0.19 | 1.172 | 0.087 | 6.51 | 0.8 |
| 7.5 | 1.35 | 1.41 | 1.43 | 0.19 | 0.23 | 0.20 | 1.184 | 0.088 | 6.72 | 0.9 |
| 7.6 | 1.37 | 1.43 | 1.46 | 0.20 | 0.24 | 0.22 | 1.196 | 0.092 | 7.07 | 1.0 |
| 7.7 | 1.39 | 1.44 | 1.49 | 0.21 | 0.25 | 0.24 | 1.205 | 0.096 | 7.49 | 1.1 |
| 7.8 | 1.41 | 1.45 | 1.52 | 0.22 | 0.26 | 0.25 | 1.212 | 0.099 | 7.85 | 1.1 |
| 7.9 | 1.43 | 1.46 | 1.54 | 0.22 | 0.26 | 0.26 | 1.220 | 0.102 | 8.17 | 1.2 |
| 8.0 | 1.45 | 1.46 | 1.58 | 0.23 | 0.26 | 0.29 | 1.227 | 0.106 | 8.56 | 1.3 |
| 8.1 | 1.46 | 1.47 | 1.59 | 0.24 | 0.25 | 0.33 | 1.233 | 0.110 | 9.07 | 1.3 |
| 8.2 | 1.46 | 1.49 | 1.58 | 0.24 | 0.24 | 0.36 | 1.234 | 0.115 | 9.52 | 1.4 |
| 8.3 | 1.46 | 1.50 | 1.56 | 0.23 | 0.24 | 0.38 | 1.233 | 0.114 | 9.57 | 1.4 |
| 8.4 | 1.48 | 1.52 | 1.54 | 0.20 | 0.23 | 0.36 | 1.234 | 0.108 | 9.16 | 1.3 |
| 8.5 | 1.51 | 1.53 | 1.54 | 0.18 | 0.22 | 0.33 | 1.240 | 0.100 | 8.58 | 1.4 |
| 8.6 | 1.55 | 1.55 | 1.55 | 0.17 | 0.20 | 0.32 | 1.249 | 0.092 | 8.03 | 1.4 |
| 8.7 | 1.59 | 1.58 | 1.57 | 0.17 | 0.17 | 0.30 | 1.259 | 0.086 | 7.55 | 1.5 |
| 8.8 | 1.63 | 1.62 | 1.58 | 0.17 | 0.16 | 0.28 | 1.271 | 0.079 | 7.07 | 1.6 |
| 8.9 | 1.66 | 1.67 | 1.61 | 0.17 | 0.15 | 0.25 | 1.286 | 0.073 | 6.55 | 1.7 |
| 9.0 | 1.71 | 1.72 | 1.66 | 0.16 | 0.14 | 0.22 | 1.303 | 0.067 | 6.13 | 1.8 |
| 9.1 | 1.76 | 1.77 | 1.71 | 0.16 | 0.14 | 0.21 | 1.323 | 0.064 | 5.93 | 2.0 |
| 9.2 | 1.81 | 1.83 | 1.76 | 0.17 | 0.14 | 0.20 | 1.344 | 0.064 | 5.94 | 2.2 |
| 9.3 | 1.87 | 1.90 | 1.82 | 0.18 | 0.15 | 0.20 | 1.366 | 0.064 | 6.05 | 2.5 |
| 9.4 | 1.93 | 1.97 | 1.89 | 0.19 | 0.17 | 0.20 | 1.391 | 0.066 | 6.32 | 2.8 |
| 9.5 | 2.01 | 2.05 | 1.98 | 0.20 | 0.20 | 0.21 | 1.421 | 0.072 | 6.92 | 3.1 |
| 9.6 | 2.11 | 2.15 | 2.07 | 0.24 | 0.24 | 0.25 | 1.454 | 0.084 | 8.16 | 3.5 |
| 9.7 | 2.21 | 2.25 | 2.17 | 0.32 | 0.32 | 0.31 | 1.490 | 0.107 | 10.53 | 4.1 |
| 9.8 | 2.29 | 2.33 | 2.25 | 0.45 | 0.46 | 0.43 | 1.521 | 0.145 | 14.45 | 4.6 |
| 9.9 | 2.31 | 2.36 | 2.28 | 0.59 | 0.63 | 0.56 | 1.535 | 0.194 | 19.47 | 5.0 |
| 10.0 | 2.28 | 2.30 | 2.26 | 0.72 | 0.79 | 0.68 | 1.529 | 0.239 | 24.21 | 5.2 |
| 10.1 | 2.23 | 2.20 | 2.22 | 0.81 | 0.88 | 0.75 | 1.512 | 0.269 | 27.51 | 5.2 |
| 10.2 | 2.18 | 2.12 | 2.20 | 0.87 | 0.90 | 0.80 | 1.499 | 0.286 | 29.55 | 5.2 |
| 10.5 | 2.07 | 1.99 | 2.09 | 0.98 | 0.90 | 0.99 | 1.468 | 0.326 | 34.70 | 5.2 |
| 11.0 | 2.19 | 2.33 | 2.24 | 1.17 | 1.20 | 1.18 | 1.549 | 0.382 | 42.63 | 6.7 |
| 11.5 | 1.75 | 1.56 | 1.93 | 1.63 | 1.68 | 1.59 | 1.438 | 0.568 | 66.15 | 8.3 |
| 12.0 | 1.40 | 1.39 | 1.31 | 1.76 | 1.52 | 1.81 | 1.331 | 0.637 | 77.49 | 8.8 |
| 12.5 | 0.97 | 1.20 | 1.07 | 1.28 | 1.18 | 1.29 | 1.168 | 0.534 | 67.70 | 6.3 |
| 13.0 | 1.52 | 1.48 | 1.36 | 1.22 | 1.33 | 1.22 | 1.299 | 0.482 | 63.57 | 5.8 |
| 13.5 | 1.00 | 1.14 | 1.13 | 1.65 | 1.43 | 1.49 | 1.217 | 0.626 | 85.68 | 8.3 |
| 14.0 | 0.88 | 1.16 | 1.12 | 1.40 | 1.49 | 1.44 | 1.192 | 0.606 | 85.95 | 7.9 |
| 14.5 | 0.81 | 0.95 | 0.94 | 1.31 | 1.49 | 1.58 | 1.144 | 0.638 | 93.83 | 8.6 |
| 15.0 | 0.77 | 0.94 | 0.62 | 1.30 | 1.56 | 1.59 | 1.106 | 0.670 | 101.88 | 9.5 |
| 15.5 | 0.78 | 0.28 | 0.43 | 1.27 | 1.93 | 1.40 | 1.026 | 0.748 | 117.47 | 12.1 |
| 16.0 | 0.26 | -0.06 | 0.18 | 2.03 | 1.09 | 1.26 | 0.892 | 0.819 | 132.82 | 16.7 |
| 16.5 | -0.10 | 0.14 | 0.12 | 0.88 | 0.89 | 0.96 | 0.694 | 0.656 | 109.77 | 16.1 |
| 17.0 | 0.09 | 0.15 | 0.16 | 0.69 | 0.68 | 0.73 | 0.651 | 0.537 | 92.57 | 13.6 |
| 17.5 | 0.18 | 0.26 | 0.23 | 0.58 | 0.64 | 0.65 | 0.665 | 0.467 | 82.84 | 11.1 |
| 18.0 | 0.27 | 0.25 | 0.23 | 0.46 | 0.53 | 0.52 | 0.638 | 0.395 | 72.11 | 10.1 |
| 18.5 | 0.36 | 0.33 | 0.33 | 0.39 | 0.41 | 0.41 | 0.658 | 0.307 | 57.58 | 7.4 |
| 19.0 | 0.45 | 0.40 | 0.39 | 0.37 | 0.40 | 0.38 | 0.699 | 0.275 | 53.02 | 5.6 |
| 19.5 | 0.48 | 0.39 | 0.41 | 0.44 | 0.34 | 0.36 | 0.706 | 0.268 | 52.94 | 5.4 |
| 20.0 | 0.37 | 0.45 | 0.43 | 0.40 | 0.29 | 0.30 | 0.688 | 0.240 | 48.59 | 5.3 |

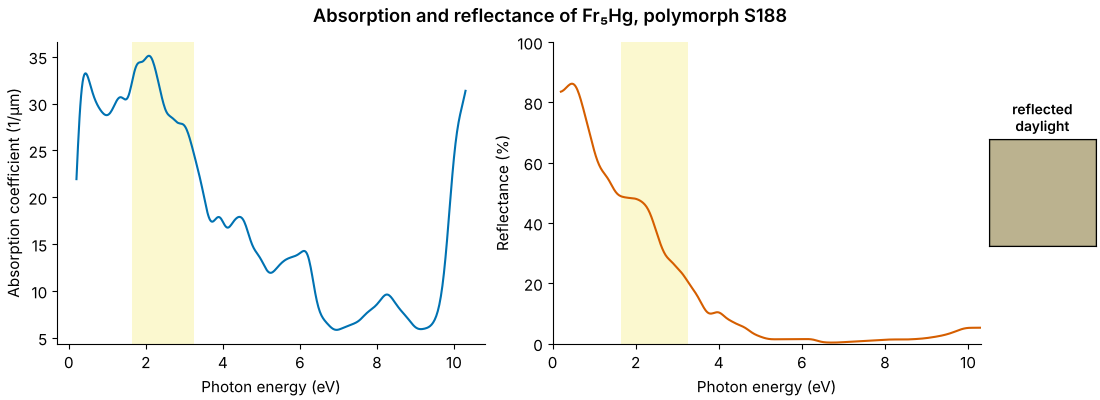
The absorption coefficient of the mean permittivity (left), and the reflectance face on as a mean over polarisations, smoothed by 0.05 eV (middle). Yellow marks the visible range. The square is the colour of reflected daylight.

Reflected daylight has the CIELAB coordinates L* 73, a* -2, b* 19, which is pale yellow.

#### Energy loss and films

A fast electron loses energy in proportion to −Im(1/ε), which peaks at a plasmon, where ε₁ passes through zero. A peak at which ε₁ stays far from zero comes from transitions between bands, and the main plasmon can lie above the range shown. Local fields, which are left out, move such peaks.

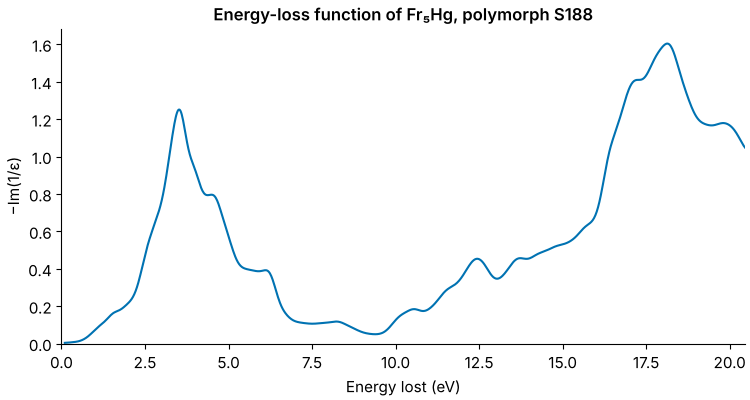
The loss function of the mean permittivity, as fast electrons would see it at small angles, smoothed by 0.1 eV.

| Peak (eV) | −Im(1/ε) | ε₁ there | ε₂ there |
| --- | --- | --- | --- |
| 3.52 | 1.25 | 0.13 | 0.74 |
| 18.14 | 1.60 | 0.27 | 0.47 |

A free-standing film of thickness d passes the share |(1 − r²) e^(iδ) / (1 − r² e^(2iδ))|² of the light, with r = (√ε − 1)/(√ε + 1) and δ = 2π √ε d/λ. The table gives it in %, for the mean permittivity.

| Wavelength (nm) | 5 nm | 20 nm | 50 nm |
| --- | --- | --- | --- |
| 193 | 95.6 | 83.7 | 64.0 |
| 248 | 94.1 | 78.8 | 54.4 |
| 355 | 93.5 | 75.6 | 46.3 |
| 405 | 91.4 | 69.0 | 36.5 |
| 486 | 90.8 | 67.1 | 34.1 |
| 589 | 87.3 | 57.2 | 23.3 |
| 656 | 85.5 | 53.7 | 21.4 |
| 1064 | 84.3 | 51.2 | 20.7 |
| 1550 | 84.8 | 49.3 | 17.6 |
| 2500 | 73.6 | 28.3 | 6.7 |

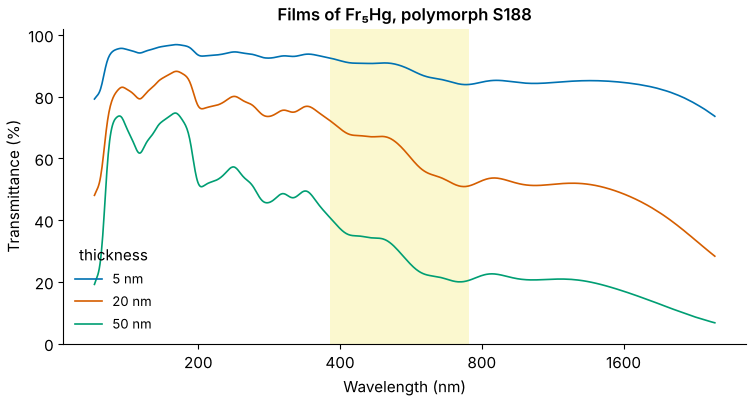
The transmittance of free-standing films of fine grains. Yellow marks the visible range.

#### Error bars

Each value was found again on each mesh alone. Its error bar is their standard deviation. The meshes are close to each other, and all have the same count along a₃, so that covers only part of the sampling's error, and not the smearing, the functional or the assumed damping. Every mesh has the carriers' plasma energies, whose own error is left out.

|  | Value | 4×2×2 | 4×3×2 | 5×3×2 | ± |
| --- | --- | --- | --- | --- | --- |
| Plasma edge along y, where ε₁ first rises through zero (eV) | 3.56 | 3.85 | 3.00 | 1.48 | 1.20 |
| Reflectance at 193 nm (%) | 0.7 | 0.9 | 0.7 | 0.7 | 0.1 |
| Reflectance at 450 nm (%) | 28.5 | 43.7 | 25.5 | 22.9 | 11.3 |
| Reflectance at 589 nm (%) | 47.5 | 56.9 | 45.7 | 38.6 | 9.2 |
| Reflectance at 1550 nm (%) | 74.8 | 79.6 | 71.0 | 69.8 | 5.3 |

#### Limits

n, k, α, the loss function and the films use the plain mean of ε, which is rough wherever ε₁ has unlike signs along the axes.



Further known sources of error: the limited number of empty bands.

## Fermi surface and conduction of Fr5Hg (S188)

The bands are VASP's, in r²SCAN, with a Hubbard U where the polymorph has one.

The values are those of state S188, which stands for the polymorph.

The cell, in Å, is the one relaxed in r²SCAN+rVV10, with 24 atoms. Tensors are in its Cartesian frame.

```
    5.2050     0.0000     0.0000
    0.1662     9.5891     0.0000
    2.1287     2.8053    45.0043
```

The density was found in r²SCAN without spin polarisation or U, in VASP, with plane waves to 500 eV on a 6×4×2 mesh. The levels were then calculated on a 14×8×4 mesh, at 228 distinct points, and BoltzTraP2's Fourier series carried them to a 99×55×11 one. The series was made smooth as if the cell were 22 Å long, since the dispersion along a longer one would fade between the calculated points. These are the levels of the 8 bands that come nearest to the Fermi level, in eV from VASP's value of it, at the 120 points where one is nearest.

| k | Band 125 | Band 126 | Band 127 | Band 128 | Band 130 | Band 132 | Band 133 | Band 134 |
| --- | --- | --- | --- | --- | --- | --- | --- | --- |
| (0, −0.125, 0.25) | −1.021 | −1.004 | −0.774 | −0.459 | −0.260 | −0.205 | −0.127 | 0.000 |
| (0.143, 0.375, 0.5) | −0.853 | −0.816 | −0.760 | −0.648 | −0.500 | −0.336 | −0.143 | 0.000 |
| (0.5, 0.375, 0) | 0.001 | 0.043 | 0.046 | 0.112 | 0.154 | 0.245 | 0.300 | 0.323 |
| (−0.357, 0.125, 0.25) | −0.521 | −0.353 | −0.161 | −0.001 | 0.398 | 0.462 | 0.503 | 0.565 |
| (0.5, 0.375, 0.25) | 0.001 | 0.039 | 0.054 | 0.099 | 0.179 | 0.223 | 0.281 | 0.324 |
| (0.429, 0.5, 0.25) | −0.079 | −0.028 | 0.001 | 0.028 | 0.098 | 0.180 | 0.213 | 0.302 |
| (0.143, 0.25, 0.5) | −1.048 | −0.697 | −0.545 | −0.466 | −0.341 | −0.148 | −0.096 | 0.001 |
| (0.429, 0.5, 0.5) | −0.079 | −0.021 | 0.001 | 0.010 | 0.124 | 0.181 | 0.201 | 0.307 |
| (−0.286, 0.25, 0) | −0.536 | −0.464 | −0.389 | −0.098 | −0.002 | 0.077 | 0.179 | 0.290 |
| (−0.357, 0.375, 0) | −0.311 | −0.175 | −0.119 | −0.092 | 0.002 | 0.159 | 0.210 | 0.279 |
| (0.214, 0.375, 0.25) | −0.630 | −0.600 | −0.575 | −0.498 | −0.397 | −0.080 | −0.069 | 0.002 |
| (0.429, 0.375, 0.25) | −0.103 | −0.002 | 0.014 | 0.030 | 0.154 | 0.245 | 0.337 | 0.357 |
| (0.5, −0.375, 0.25) | 0.002 | 0.037 | 0.052 | 0.112 | 0.152 | 0.263 | 0.286 | 0.306 |
| (−0.429, −0.375, 0.25) | −0.098 | −0.002 | 0.005 | 0.025 | 0.163 | 0.236 | 0.266 | 0.344 |
| (0.5, 0.125, 0.5) | −0.020 | −0.002 | 0.075 | 0.100 | 0.235 | 0.341 | 0.406 | 0.491 |
| (−0.357, 0.125, 0.5) | −0.521 | −0.353 | −0.160 | −0.002 | 0.399 | 0.459 | 0.508 | 0.556 |
| (0.286, 0.25, 0.5) | −0.574 | −0.554 | −0.311 | −0.132 | −0.002 | 0.201 | 0.247 | 0.324 |
| (0.214, 0.25, 0) | −0.764 | −0.613 | −0.479 | −0.268 | −0.227 | −0.059 | −0.003 | 0.216 |
| (0.286, 0.25, 0.25) | −0.554 | −0.493 | −0.414 | −0.063 | −0.003 | 0.089 | 0.238 | 0.336 |
| (−0.286, 0.375, 0.25) | −0.467 | −0.424 | −0.379 | −0.312 | −0.178 | −0.003 | 0.022 | 0.222 |
| (−0.143, 0.375, 0.25) | −0.838 | −0.786 | −0.779 | −0.672 | −0.516 | −0.294 | −0.138 | −0.069 |
| (−0.143, −0.125, 0.25) | −1.151 | −0.817 | −0.636 | −0.268 | −0.093 | −0.058 | 0.003 | 0.059 |
| (0.5, 0, 0.5) | −0.021 | −0.003 | 0.084 | 0.101 | 0.230 | 0.352 | 0.446 | 0.513 |
| (0.5, 0.375, 0.5) | 0.003 | 0.035 | 0.058 | 0.093 | 0.169 | 0.239 | 0.267 | 0.313 |
| (0.429, 0.375, 0) | −0.100 | 0.004 | 0.009 | 0.018 | 0.177 | 0.216 | 0.299 | 0.375 |
| (0, 0.5, 0) | −1.099 | −1.088 | −0.962 | −0.955 | −0.685 | −0.547 | −0.213 | −0.177 |
| (0.071, 0.5, 0) | −1.064 | −1.044 | −0.920 | −0.913 | −0.637 | −0.505 | −0.184 | −0.141 |
| (0.5, 0.5, 0) | 0.059 | 0.064 | 0.089 | 0.107 | 0.153 | 0.196 | 0.243 | 0.288 |
| (0.5, 0, 0.25) | −0.032 | 0.004 | 0.078 | 0.116 | 0.236 | 0.387 | 0.419 | 0.524 |
| (0.357, 0.375, 0.25) | −0.357 | −0.164 | −0.148 | −0.105 | 0.004 | 0.256 | 0.268 | 0.282 |
| (0.5, 0.5, 0.25) | 0.060 | 0.065 | 0.091 | 0.100 | 0.162 | 0.200 | 0.242 | 0.269 |
| (0.5, −0.125, 0.25) | −0.030 | 0.004 | 0.061 | 0.126 | 0.203 | 0.392 | 0.417 | 0.467 |
| (−0.429, 0.25, 0.5) | −0.207 | −0.004 | 0.050 | 0.225 | 0.271 | 0.315 | 0.339 | 0.370 |
| (−0.071, 0.25, 0.5) | −1.200 | −0.779 | −0.690 | −0.602 | −0.462 | −0.256 | −0.172 | −0.084 |
| (0.429, 0.375, 0.5) | −0.102 | −0.004 | 0.009 | 0.035 | 0.146 | 0.267 | 0.306 | 0.314 |
| (0.5, 0.5, 0.5) | 0.060 | 0.065 | 0.091 | 0.096 | 0.160 | 0.204 | 0.241 | 0.254 |
| (−0.286, 0.125, 0) | −0.616 | −0.572 | −0.477 | −0.096 | 0.247 | 0.342 | 0.358 | 0.441 |
| (0.214, 0.375, 0) | −0.638 | −0.621 | −0.576 | −0.517 | −0.334 | −0.141 | −0.005 | 0.073 |
| (0.429, 0.5, 0) | −0.080 | −0.034 | 0.005 | 0.055 | 0.080 | 0.208 | 0.236 | 0.283 |
| (0.5, 0.125, 0.25) | −0.030 | 0.005 | 0.081 | 0.098 | 0.244 | 0.334 | 0.372 | 0.513 |
| (−0.429, 0.5, 0.25) | −0.080 | −0.028 | 0.005 | 0.027 | 0.101 | 0.203 | 0.237 | 0.265 |
| (0.286, 0.375, 0.5) | −0.482 | −0.423 | −0.397 | −0.288 | −0.202 | 0.009 | 0.057 | 0.257 |
| (0.5, 0, 0) | −0.039 | 0.006 | 0.084 | 0.112 | 0.206 | 0.366 | 0.454 | 0.473 |
| (0.143, 0.125, 0) | −1.036 | −0.943 | −0.528 | −0.352 | −0.096 | −0.019 | −0.006 | 0.071 |
| (0.5, 0.125, 0) | −0.038 | 0.006 | 0.068 | 0.120 | 0.203 | 0.368 | 0.409 | 0.461 |
| (−0.214, 0.25, 0) | −0.693 | −0.653 | −0.475 | −0.309 | −0.213 | −0.108 | 0.006 | 0.139 |
| (0.071, 0.25, 0.5) | −1.188 | −0.805 | −0.672 | −0.589 | −0.453 | −0.264 | −0.175 | −0.077 |
| (0.5, 0.25, 0.5) | −0.012 | 0.006 | 0.058 | 0.096 | 0.213 | 0.301 | 0.324 | 0.425 |
| (0.357, 0.375, 0.5) | −0.343 | −0.185 | −0.166 | −0.096 | −0.006 | 0.174 | 0.220 | 0.306 |
| (0.071, 0, 0) | −1.142 | −0.962 | −0.684 | −0.524 | −0.017 | 0.025 | 0.059 | 0.108 |
| (−0.071, 0.25, 0) | −1.019 | −0.976 | −0.602 | −0.556 | −0.462 | −0.331 | −0.172 | −0.028 |
| (0.214, 0.5, 0) | −0.780 | −0.746 | −0.624 | −0.600 | −0.396 | −0.242 | −0.031 | 0.007 |
| (0.071, 0, 0.25) | −1.045 | −0.962 | −0.742 | −0.476 | −0.017 | 0.025 | 0.059 | 0.107 |
| (−0.071, 0, 0.25) | −1.018 | −0.961 | −0.768 | −0.457 | −0.017 | 0.025 | 0.059 | 0.108 |
| (−0.429, −0.25, 0.25) | −0.219 | −0.041 | −0.007 | 0.183 | 0.225 | 0.344 | 0.386 | 0.490 |
| (−0.214, −0.25, 0.25) | −0.856 | −0.491 | −0.479 | −0.387 | −0.229 | −0.007 | 0.043 | 0.214 |
| (0.071, 0, 0.5) | −0.965 | −0.936 | −0.841 | −0.418 | −0.017 | 0.025 | 0.059 | 0.108 |
| (0, 0.375, 0) | −0.989 | −0.931 | −0.909 | −0.810 | −0.662 | −0.402 | −0.285 | −0.219 |
| (−0.071, 0.5, 0.25) | −1.090 | −1.046 | −0.913 | −0.861 | −0.643 | −0.386 | −0.304 | −0.154 |
| (−0.143, 0.25, 0) | −0.882 | −0.860 | −0.491 | −0.454 | −0.367 | −0.266 | −0.124 | 0.009 |
| (0.286, 0.125, 0.25) | −0.625 | −0.590 | −0.485 | −0.108 | 0.293 | 0.386 | 0.398 | 0.472 |
| (0.429, 0, 0.5) | −0.302 | −0.108 | 0.009 | 0.230 | 0.383 | 0.482 | 0.535 | 0.584 |
| (0, 0, 0.5) | −0.982 | −0.887 | −0.767 | −0.464 | −0.068 | −0.023 | 0.010 | 0.067 |
| (0, 0, 0) | −1.193 | −0.769 | −0.727 | −0.568 | −0.068 | −0.023 | 0.011 | 0.067 |
| (0, 0, 0.25) | −1.076 | −0.801 | −0.767 | −0.512 | −0.068 | −0.023 | 0.011 | 0.067 |
| (0.5, 0.25, 0.25) | −0.019 | 0.011 | 0.059 | 0.099 | 0.219 | 0.287 | 0.310 | 0.442 |
| (0.5, −0.25, 0.25) | −0.018 | 0.011 | 0.047 | 0.122 | 0.181 | 0.351 | 0.359 | 0.381 |
| (0.429, 0.125, 0.5) | −0.279 | −0.120 | 0.011 | 0.201 | 0.345 | 0.456 | 0.519 | 0.572 |
| (0.357, 0.375, 0) | −0.342 | −0.185 | −0.153 | −0.126 | 0.041 | 0.180 | 0.307 | 0.319 |
| (−0.214, 0.5, 0.25) | −0.785 | −0.748 | −0.611 | −0.596 | −0.406 | −0.195 | −0.087 | −0.012 |
| (0, 0.125, 0.5) | −1.010 | −0.942 | −0.843 | −0.422 | −0.260 | −0.207 | −0.123 | −0.012 |
| (0.357, 0.5, 0.5) | −0.308 | −0.252 | −0.190 | −0.171 | 0.012 | 0.052 | 0.162 | 0.282 |
| (0, 0.125, 0) | −1.144 | −1.004 | −0.689 | −0.526 | −0.259 | −0.206 | −0.123 | −0.013 |
| (0.357, 0.125, 0) | −0.539 | −0.360 | −0.194 | 0.013 | 0.415 | 0.479 | 0.588 | 0.628 |
| (−0.429, 0.125, 0.25) | −0.284 | −0.063 | 0.013 | 0.264 | 0.364 | 0.411 | 0.456 | 0.506 |
| (0.071, 0.5, 0.25) | −1.075 | −1.051 | −0.932 | −0.863 | −0.630 | −0.408 | −0.274 | −0.129 |
| (−0.214, 0.375, 0) | −0.659 | −0.615 | −0.549 | −0.519 | −0.402 | −0.077 | −0.060 | −0.014 |
| (0.286, 0, 0.25) | −0.647 | −0.629 | −0.497 | −0.154 | 0.321 | 0.569 | 0.585 | 0.628 |
| (−0.357, −0.25, 0.25) | −0.445 | −0.319 | −0.049 | 0.014 | 0.165 | 0.295 | 0.367 | 0.424 |
| (0.357, 0.125, 0.5) | −0.535 | −0.370 | −0.173 | −0.014 | 0.408 | 0.486 | 0.571 | 0.654 |
| (0.5, 0.25, 0) | −0.023 | 0.015 | 0.047 | 0.125 | 0.181 | 0.325 | 0.346 | 0.407 |
| (0.143, −0.375, 0.25) | −0.838 | −0.824 | −0.781 | −0.669 | −0.526 | −0.334 | −0.184 | −0.015 |
| (0.143, 0.125, 0.5) | −1.175 | −0.789 | −0.663 | −0.252 | −0.098 | −0.065 | −0.015 | 0.082 |
| (0.357, 0, 0.25) | −0.560 | −0.389 | −0.213 | −0.016 | 0.409 | 0.712 | 0.731 | 0.760 |
| (0.143, 0.375, 0.25) | −0.816 | −0.761 | −0.753 | −0.668 | −0.502 | −0.243 | −0.142 | −0.116 |
| (0.143, 0.5, 0.25) | −0.949 | −0.938 | −0.816 | −0.757 | −0.538 | −0.328 | −0.177 | −0.031 |
| (0.214, 0.5, 0.25) | −0.776 | −0.749 | −0.633 | −0.592 | −0.411 | −0.212 | −0.043 | 0.016 |
| (0.143, −0.125, 0.25) | −1.094 | −0.870 | −0.580 | −0.308 | −0.120 | −0.040 | −0.016 | 0.045 |
| (0.357, 0, 0) | −0.560 | −0.390 | −0.212 | −0.017 | 0.409 | 0.710 | 0.740 | 0.753 |
| (−0.143, 0.125, 0) | −0.995 | −0.974 | −0.511 | −0.367 | −0.126 | −0.036 | −0.018 | 0.071 |
| (−0.071, 0.375, 0) | −0.953 | −0.894 | −0.853 | −0.780 | −0.623 | −0.353 | −0.244 | −0.198 |
| (−0.286, −0.25, 0.25) | −0.603 | −0.554 | −0.255 | −0.190 | −0.018 | 0.200 | 0.245 | 0.377 |
| (0.357, −0.125, 0.25) | −0.525 | −0.343 | −0.177 | 0.018 | 0.395 | 0.460 | 0.506 | 0.560 |
| (−0.071, −0.125, 0.25) | −1.165 | −0.960 | −0.746 | −0.405 | −0.210 | −0.161 | −0.078 | 0.018 |
| (−0.357, 0.125, 0) | −0.525 | −0.343 | −0.179 | 0.019 | 0.394 | 0.463 | 0.501 | 0.571 |
| (0.071, 0.25, 0) | −1.053 | −0.953 | −0.589 | −0.545 | −0.450 | −0.326 | −0.161 | −0.030 |
| (0.286, 0.25, 0) | −0.554 | −0.533 | −0.367 | −0.067 | −0.019 | 0.137 | 0.193 | 0.399 |
| (0, 0.5, 0.25) | −1.126 | −1.087 | −0.966 | −0.898 | −0.671 | −0.432 | −0.318 | −0.176 |
| (−0.071, 0.375, 0.5) | −0.992 | −0.954 | −0.891 | −0.778 | −0.605 | −0.441 | −0.211 | −0.076 |
| (0.143, 0.25, 0.25) | −0.940 | −0.822 | −0.464 | −0.440 | −0.331 | −0.243 | −0.075 | −0.020 |
| (−0.357, −0.375, 0.25) | −0.326 | −0.214 | −0.159 | −0.116 | 0.067 | 0.122 | 0.271 | 0.307 |
| (0.214, 0.25, 0.5) | −0.835 | −0.524 | −0.479 | −0.354 | −0.204 | 0.020 | 0.052 | 0.144 |
| (0.071, 0.125, 0) | −1.148 | −1.086 | −0.649 | −0.480 | −0.210 | −0.158 | −0.079 | 0.021 |
| (−0.429, 0.25, 0.25) | −0.193 | −0.021 | 0.065 | 0.228 | 0.269 | 0.316 | 0.346 | 0.369 |
| (−0.214, 0.25, 0.25) | −0.787 | −0.547 | −0.475 | −0.312 | −0.230 | −0.021 | 0.040 | 0.099 |
| (−0.214, −0.375, 0.25) | −0.691 | −0.637 | −0.579 | −0.512 | −0.325 | −0.248 | −0.021 | 0.112 |
| (−0.429, 0.125, 0.5) | −0.283 | −0.069 | 0.021 | 0.251 | 0.364 | 0.411 | 0.458 | 0.499 |
| (0, 0.25, 0.5) | −1.241 | −0.834 | −0.720 | −0.638 | −0.498 | −0.303 | −0.209 | −0.123 |
| (0.214, −0.375, 0.25) | −0.663 | −0.622 | −0.599 | −0.545 | −0.354 | −0.175 | −0.022 | 0.074 |
| (0.071, 0.125, 0.5) | −1.166 | −0.907 | −0.796 | −0.379 | −0.211 | −0.160 | −0.080 | 0.022 |
| (0.286, 0.375, 0) | −0.485 | −0.409 | −0.373 | −0.342 | −0.150 | 0.023 | 0.177 | 0.219 |
| (−0.429, 0, 0.25) | −0.321 | −0.078 | −0.023 | 0.255 | 0.384 | 0.488 | 0.533 | 0.586 |
| (0, 0.125, 0.25) | −1.061 | −0.999 | −0.743 | −0.482 | −0.258 | −0.209 | −0.118 | −0.023 |
| (0.143, 0.125, 0.25) | −1.066 | −0.912 | −0.550 | −0.333 | −0.099 | −0.026 | −0.023 | 0.095 |
| (0.357, 0.125, 0.25) | −0.542 | −0.353 | −0.203 | 0.023 | 0.414 | 0.486 | 0.572 | 0.652 |
| (−0.071, 0.125, 0.25) | −1.158 | −0.992 | −0.712 | −0.429 | −0.222 | −0.168 | −0.082 | 0.023 |
| (−0.214, 0.25, 0.5) | −0.848 | −0.475 | −0.447 | −0.409 | −0.255 | −0.023 | 0.047 | 0.172 |
| (−0.143, 0.25, 0.5) | −1.064 | −0.645 | −0.583 | −0.492 | −0.374 | −0.140 | −0.130 | 0.023 |
| (0.286, 0, 0) | −0.647 | −0.623 | −0.504 | −0.144 | 0.328 | 0.567 | 0.590 | 0.621 |
| (−0.071, 0.125, 0) | −1.122 | −1.106 | −0.641 | −0.486 | −0.222 | −0.159 | −0.083 | 0.024 |

For the density VASP printed:

```
       N       E                     dE             d eps       ncg     rms          rms(c)
DAV:   1    -0.144766770180E+04   -0.14477E+04   -0.96088E+00 10770   0.807E+00    0.167E+01
DAV:   2    -0.144704296666E+04    0.62474E+00   -0.53081E+00 14010   0.320E+00    0.498E+00
DAV:   3    -0.144706800796E+04   -0.25041E-01   -0.18059E-01 12705   0.920E-01    0.332E+00
DAV:   4    -0.144706593232E+04    0.20756E-02   -0.74097E-02 11715   0.476E-01    0.165E+00
DAV:   5    -0.144707089448E+04   -0.49622E-02   -0.18465E-02 13320   0.258E-01    0.489E-01
DAV:   6    -0.144707264974E+04   -0.17553E-02   -0.32519E-03 13020   0.148E-01    0.169E-01
DAV:   7    -0.144707324289E+04   -0.59315E-03   -0.10213E-03 10500   0.757E-02    0.498E-02
DAV:   8    -0.144707350517E+04   -0.26228E-03   -0.38916E-04  8715   0.505E-02    0.320E-02
DAV:   9    -0.144707355770E+04   -0.52529E-04   -0.60725E-05  7860   0.264E-02    0.183E-02
DAV:  10    -0.144707361465E+04   -0.56947E-04   -0.10137E-04  6810   0.322E-02    0.767E-03
DAV:  11    -0.144707362788E+04   -0.13232E-04   -0.30391E-05  5880   0.251E-02    0.471E-03
DAV:  12    -0.144707363166E+04   -0.37801E-05   -0.13181E-05  5880   0.193E-02
   1 F= -.14470736E+04 E0= -.14470105E+04  d E =-.126288E+00
```

### The Fermi surface

Counting the electrons on the fine mesh at 300 K puts the Fermi level −15 meV from VASP's. The sheets are:

| Band | Share of the zone filled | States per eV and cell | Speed (10⁶ m/s) | Width (eV) |
| --- | --- | --- | --- | --- |
| 122 | 0.995 | 0.283 | 0.23 | 1.74 |
| 123 | 0.988 | 0.609 | 0.25 | 1.62 |
| 124 | 0.978 | 0.888 | 0.29 | 1.48 |
| 125 | 0.957 | 1.49 | 0.25 | 1.30 |
| 126 | 0.904 | 2.17 | 0.27 | 1.18 |
| 127 | 0.813 | 2.05 | 0.34 | 1.10 |
| 128 | 0.723 | 1.61 | 0.43 | 1.22 |
| 129 | 0.621 | 1.55 | 0.48 | 1.18 |
| 130 | 0.535 | 1.87 | 0.45 | 1.18 |
| 131 | 0.462 | 1.92 | 0.44 | 1.23 |
| 132 | 0.412 | 1.88 | 0.46 | 1.26 |
| 133 | 0.341 | 2.21 | 0.37 | 1.07 |
| 134 | 0.203 | 2.87 | 0.31 | 1.05 |
| 135 | 0.066 | 2.17 | 0.36 | 0.89 |

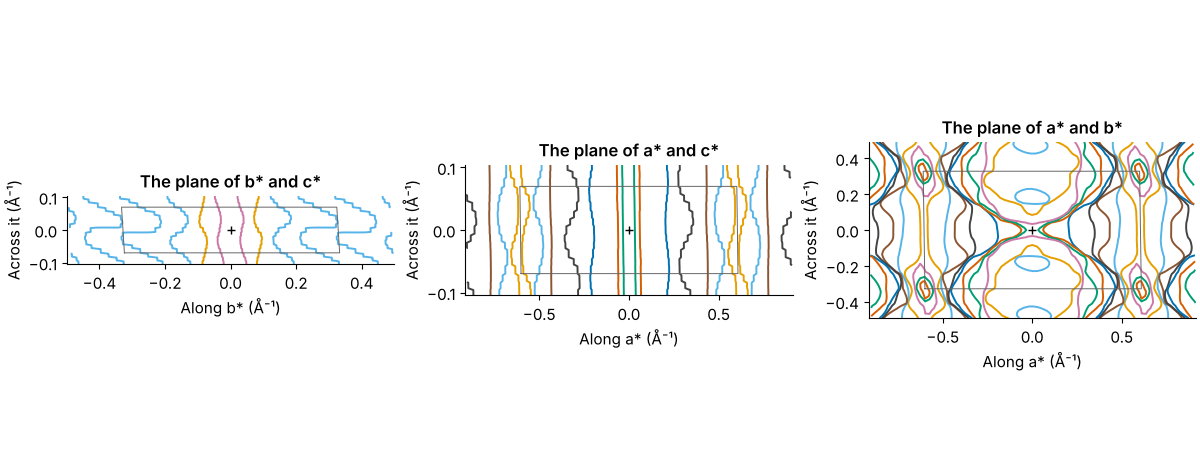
The Fermi surface of Fr5Hg (S188), cut by three planes through Γ, which the cross marks. The grey outline is one cell of the reciprocal lattice, whose a*, b* and c* lie along the Cartesian directions (1.00, −0.02, −0.05), (0.00, 1.00, −0.06) and (0.00, 0.00, 1.00). A long, thin plane is stretched, so its two axes have different scales. Colours tell neighbouring bands apart, and repeat.

### Conduction

With one time τ between collisions, σ/τ = e² ∑ vv (−∂f/∂E) over a unit volume. At 300 K, in 10¹⁹ S/(m s), it is:

```
   10.434     0.169    -0.014
    0.169     7.829     0.244
   -0.014     0.244     5.078
```

Each principal value gives a plasma energy ħ√(σ/τε₀). With one free path λ instead, σ/λ is the same sum with each term over its speed. In 10¹⁴ S/m² it is:

```
    2.719     0.039    -0.011
    0.039     1.824     0.056
   -0.011     0.056     1.166
```

14 bands cross the Fermi level, with 0.99 states per eV and atom and a root mean square speed of 0.37×10⁶ m/s. The unscreened plasma energies along the principal axes are 1.6, 2.0 and 2.3 eV. The product of the resistivity and the free path is 53×10⁻¹⁶ Ω m², the inverse of the mean σ/λ, which is for grains side by side.

| T (K) | Fermi level (meV) | States per eV and atom | σ/τ (S/(m s)) | σ/τ on the coarser mesh | S (μV/K) | S on the coarser mesh |
| --- | --- | --- | --- | --- | --- | --- |
| 300 | −15 | 0.991 | 7.78×10¹⁹ | 5.15×10¹⁹ | +9.9 | +3.2 |
| 600 | −17 | 0.963 | 7.83×10¹⁹ | 5.25×10¹⁹ | +15.3 | +8.3 |
| 900 | −20 | 0.942 | 7.84×10¹⁹ | 5.29×10¹⁹ | +16.5 | +11.9 |

### Limits

Two bands touch within 0.1 eV of the Fermi level. The Fourier series rounds that crossing, which tends to make the density of states too high and the speeds too low. Spin–orbit coupling, which is strong on Hg and Fr, may split bands and reshape the sheets. A mesh twice as coarse, on the same density, changes the mean σ/τ by 34%, and a Fourier series smooths the places where bands cross. Spin–orbit coupling is left out. The time between collisions wasn't calculated, since that needs the coupling to phonons, so no resistivity is predicted. One time for all carriers often gives a metal's Seebeck coefficient the wrong sign.

## Electron–phonon coupling and superconductivity of Fr5Hg in polymorph S188

Structure: S188 (P1), 24 atoms

Phonons scatter a metal's electrons between states at the Fermi level, and the strength λ of that scattering sets their extra mass and whether they pair. It is λ = N Σ ⟨|∂H/∂q|²⟩/ω², summed over the modes of a supercell, where N is its density of states for one spin, q is a mode's mass-weighted amplitude, and the mean is over pairs of states at the Fermi level.

The modes are sorted by frequency into groups. A group's modes are displaced together, each by A/ω with a random sign, so that the mean square change ΔH of the Hamiltonian is A² times the group's sum, apart from cross terms that average out over patterns of signs. A is set so that no atom moves by more than 0.04 Å. VASP calculates each arrangement forward and reversed. Its Hamiltonian is rebuilt among the states at rest within 2 eV of the Fermi level, from its levels and the overlaps of the smooth orbitals, and ΔH is half the difference of the two.

Gaussians stand for the Fermi surface, and their width is their standard deviation. S is the weighted sum of |ΔH|² over pairs of different states, and P their weight. Pairs that lie too close in wave vector for the supercell to tell apart have the rest of the weight, n² − P, where n is the mesh's own density of states. They take D, the variance of the states' own shifts. So the mean square is [S + (n² − P) D]/n², or S/P where P exceeds n².

The modes are those of the learned potential PET-MAD. The same runs correct their stiffness: r is DFT's restoring work on a group, −Σ F·u over the atoms' forces and displacements, over the potential's, which is A² for each mode. A group's coupling is then λ = N × mean square/(A² r), and its frequency is the potential's times √r.

### The density of states

The electron density of the primitive cell of 24 atoms was converged on a mesh of 5×3×1, in r²SCAN+rVV10:

```
ENCUT = 500
EDIFF = 2.4e-06
NBANDS = 152
ISMEAR = 0
SIGMA = 0.15
METAGGA = R2SCAN
LUSE_VDW = True
BPARAM = 11.95
CPARAM = 0.0093
ISYM = -1
```

```
       N       E                     dE             d eps       ncg     rms          rms(c)
DAV:   1    -0.143542326870E+04   -0.14354E+04   -0.85226E+00  3075   0.811E+00    0.144E+01
DAV:   2    -0.143502772013E+04    0.39555E+00   -0.40171E+00  3960   0.322E+00    0.375E+00
DAV:   3    -0.143504044887E+04   -0.12729E-01   -0.17190E-01  4005   0.926E-01    0.278E+00
DAV:   4    -0.143503792132E+04    0.25275E-02   -0.70322E-02  3945   0.514E-01    0.133E+00
DAV:   5    -0.143504210679E+04   -0.41855E-02   -0.20830E-02  3795   0.275E-01    0.387E-01
DAV:   6    -0.143504368246E+04   -0.15757E-02   -0.44701E-03  4050   0.160E-01    0.156E-01
DAV:   7    -0.143504401446E+04   -0.33200E-03   -0.65087E-04  4260   0.608E-02    0.873E-02
DAV:   8    -0.143504426383E+04   -0.24936E-03   -0.31046E-04  3000   0.450E-02    0.407E-02
DAV:   9    -0.143504432585E+04   -0.62024E-04   -0.77474E-05  3375   0.215E-02    0.131E-02
DAV:  10    -0.143504436275E+04   -0.36896E-04   -0.42326E-05  2595   0.167E-02    0.118E-02
DAV:  11    -0.143504437869E+04   -0.15940E-04   -0.32224E-05  2655   0.145E-02    0.616E-03
DAV:  12    -0.143504438122E+04   -0.25381E-05   -0.60537E-06  2385   0.712E-03    0.295E-03
DAV:  13    -0.143504438224E+04   -0.10196E-05   -0.15435E-06  1785   0.585E-03
   1 F= -.14350444E+04 E0= -.14349302E+04  d E =-.228287E+00
 E-fermi :   1.2206
```

With that density and the kinetic-energy density held, the levels were found again on a mesh of 10×5×1, where the electrons fill them to 1.2172 eV. That mesh gives:

| Gaussians' width (eV) | States per eV, spin and cell at the Fermi level |
| --- | --- |
| 0.05 | 12.2623 |
| 0.1 | 10.9066 |
| 0.15 | 10.8925 |
| 0.2 | 10.9332 |
| 0.3 | 10.8702 |

With Gaussians of 0.1 eV, from −1 to +1 eV about the Fermi level in steps of 0.05 eV, it is:

```
4.584 4.848 5.003 5.113 5.263 5.554 6.046 6.681 7.286 7.693 7.883 8.022 8.316 8.814 9.354 9.733 9.893 9.972 10.167 10.528 10.907 11.176 11.429 11.839 12.378 12.813 12.989 12.979 12.961 13.029 13.139 13.152 12.956 12.627 12.486 12.903 14.016 15.680 17.640 19.639 21.358
```

λ and the Sommerfeld coefficient take the density of states at 0.05 eV, 1.022 per eV and atom, the narrowest width that agrees within a tenth with the 0.991 of the carriers' calculation, which interpolates the bands and smears them as at 300 K. Their difference is taken as its error, which that choice keeps under a tenth.

### The main supercell, of 24 atoms

Its vectors are 5.20, 9.59 and 45.14 Å long. The potential's phonons, in THz, are:

```
0.62i 0.44i 0.40i 0.36i 0.32i 0.30i 0.26i 0.23i 0.22i 0.19i 0.18i 0.14i 0.12i 0.09i 0.07i 0.05
0.07 0.09 0.14 0.14 0.17 0.18 0.19 0.23 0.24 0.27 0.29 0.31 0.33 0.33 0.36 0.37
0.41 0.42 0.45 0.51 0.53 0.58 0.62 0.63 0.63 0.67 0.70 0.71 0.72 0.73 0.78 0.79
0.80 0.85 0.87 0.88 0.90 0.93 0.97 1.04 1.06 1.09 1.11 1.16 1.20 1.26 1.27 1.34
1.38 1.42 1.55 1.64 1.69
```

| Group | Modes | From (THz) | To (THz) | Geometric mean (THz) | Share on Hg | Share on Fr |
| --- | --- | --- | --- | --- | --- | --- |
| 1 | 9 | 0.27 | 0.42 | 0.34 | 0.02 | 0.98 |
| 2 | 7 | 0.45 | 0.63 | 0.56 | 0.05 | 0.95 |
| 3 | 9 | 0.67 | 0.85 | 0.75 | 0.08 | 0.92 |
| 4 | 10 | 0.87 | 1.16 | 1.00 | 0.30 | 0.70 |
| 5 | 9 | 1.20 | 1.69 | 1.41 | 0.72 | 0.28 |

At rest, on a 5×3×1 mesh of 8 distinct wave vectors, VASP gave the lines below. Each batch of displaced runs had its own run at rest, so n and P can differ in their last digits from those shown.

```
       N       E                     dE             d eps       ncg     rms          rms(c)
DAV:   1    -0.143542326878E+04   -0.14354E+04   -0.85226E+00  3075   0.811E+00    0.144E+01
DAV:   2    -0.143502772008E+04    0.39555E+00   -0.40171E+00  3960   0.322E+00    0.375E+00
DAV:   3    -0.143504044881E+04   -0.12729E-01   -0.17190E-01  4005   0.926E-01    0.278E+00
DAV:   4    -0.143503792126E+04    0.25275E-02   -0.70322E-02  3945   0.514E-01    0.133E+00
DAV:   5    -0.143504210673E+04   -0.41855E-02   -0.20830E-02  3795   0.275E-01    0.387E-01
DAV:   6    -0.143504368240E+04   -0.15757E-02   -0.44701E-03  4050   0.160E-01    0.156E-01
DAV:   7    -0.143504401440E+04   -0.33200E-03   -0.65087E-04  4260   0.608E-02    0.873E-02
DAV:   8    -0.143504426376E+04   -0.24936E-03   -0.31046E-04  3000   0.450E-02    0.407E-02
DAV:   9    -0.143504432579E+04   -0.62024E-04   -0.77474E-05  3375   0.215E-02    0.131E-02
DAV:  10    -0.143504436268E+04   -0.36896E-04   -0.42325E-05  2595   0.167E-02    0.118E-02
DAV:  11    -0.143504437862E+04   -0.15940E-04   -0.32224E-05  2655   0.145E-02    0.616E-03
DAV:  12    -0.143504438116E+04   -0.25376E-05   -0.60537E-06  2385   0.712E-03    0.295E-03
DAV:  13    -0.143504438218E+04   -0.10191E-05   -0.15436E-06  1785   0.585E-03
   1 F= -.14350444E+04 E0= -.14349302E+04  d E =-.228287E+00
 E-fermi :   1.2206
```

The root mean square force is 0.018 eV/Å. The levels within 0.45 eV of the Fermi level, measured from it, are:

```
Γ: −0.236 −0.042 −0.028 −0.009 0.024 0.092 0.110 0.185 0.241 0.315
(0, 0.333, 0): −0.448 −0.343 −0.271 −0.185 0.065 0.095 0.287
(0.2, −0.333, 0): −0.446 −0.343 −0.180 −0.137 −0.058 −0.022 0.179 0.377 0.399 0.449
(0.2, 0, 0): −0.420 −0.389 −0.237 0.128 0.321 0.331 0.337 0.379 0.419 0.442
(0.2, 0.333, 0): −0.274 −0.205 −0.200 0.010 0.049 0.148 0.356 0.403
(0.4, −0.333, 0): −0.416 −0.287 −0.281 −0.172 −0.007 0.062 0.099 0.114 0.128 0.174 0.207 0.264 0.355 0.377 0.429 0.445
(0.4, 0, 0): −0.360 −0.260 −0.036 0.097 0.324
(0.4, 0.333, 0): −0.416 −0.347 −0.335 −0.212 −0.080 0.050 0.066 0.075 0.202 0.227 0.266 0.304 0.432 0.440
```

With Gaussians of 0.15 eV this mesh has n = 10.0903 states per eV and spin, and its pairs of different states have the weight P = 103.7112 per eV².

As an example of the elements, these are the sizes in meV of pattern 1's ΔH among the levels nearest the Fermi level at Γ, which lie at −0.042, −0.028, −0.009, 0.024, 0.092 and 0.110 eV:

```
Group 1
   1.15    0.22    0.22    0.60    0.19    0.02
   0.22    0.90    0.72    0.52    0.45    0.92
   0.22    0.72    2.05    0.97    0.18    1.23
   0.60    0.52    0.97    0.20    1.10    0.39
   0.19    0.45    0.18    1.10    2.36    1.49
   0.02    0.92    1.23    0.39    1.49    0.79
Group 2
   4.31    1.42    1.46    0.23    0.17    0.32
   1.42    0.20    0.14    0.60    0.13    1.03
   1.46    0.14    0.61    0.89    0.13    0.74
   0.23    0.60    0.89    0.15    0.21    0.98
   0.17    0.13    0.13    0.21    0.85    0.15
   0.32    1.03    0.74    0.98    0.15    0.00
Group 3
   0.30    0.13    0.24    0.26    0.07    0.16
   0.13    0.40    0.48    0.26    0.14    0.11
   0.24    0.48    0.60    0.41    0.00    0.23
   0.26    0.26    0.41    0.40    0.07    0.06
   0.07    0.14    0.00    0.07    0.35    0.18
   0.16    0.11    0.23    0.06    0.18    0.15
Group 4
   0.10    0.08    0.07    0.28    0.04    0.03
   0.08    0.30    0.59    0.27    0.13    0.33
   0.07    0.59    0.45    0.31    0.05    0.65
   0.28    0.27    0.31    0.15    0.04    0.29
   0.04    0.13    0.05    0.04    0.25    0.45
   0.03    0.33    0.65    0.29    0.45    0.55
Group 5
   0.35    0.06    0.01    0.11    0.13    0.18
   0.06    0.20    0.19    0.02    0.82    0.12
   0.01    0.19    0.15    0.07    0.71    0.05
   0.11    0.02    0.07    0.00    0.24    0.03
   0.13    0.82    0.71    0.24    2.05    0.31
   0.18    0.12    0.05    0.03    0.31    0.05
```

Pattern 1. VASP's last line for each group, forward and then reversed:

```
   1 F= -.14350440E+04 E0= -.14349297E+04  d E =-.228631E+00
   1 F= -.14350435E+04 E0= -.14349295E+04  d E =-.227953E+00
   1 F= -.14350389E+04 E0= -.14349248E+04  d E =-.228226E+00
   1 F= -.14350443E+04 E0= -.14349301E+04  d E =-.228376E+00
   1 F= -.14350421E+04 E0= -.14349278E+04  d E =-.228506E+00
   1 F= -.14350409E+04 E0= -.14349268E+04  d E =-.228135E+00
   1 F= -.14350370E+04 E0= -.14349229E+04  d E =-.228374E+00
   1 F= -.14350421E+04 E0= -.14349280E+04  d E =-.228299E+00
   1 F= -.14350404E+04 E0= -.14349264E+04  d E =-.227989E+00
   1 F= -.14350367E+04 E0= -.14349224E+04  d E =-.228580E+00
```

| Group | A² (meV) | DFT's work (meV) | S (meV²/eV²) | D (meV²) | Mean square (meV²) | Its λ |
| --- | --- | --- | --- | --- | --- | --- |
| 1 | 0.0690 | 1.46 | 32.778 | 0.513 | 0.316 | 0.0218 |
| 2 | 0.4563 | 5.68 | 76.105 | 0.568 | 0.734 | 0.0117 |
| 3 | 0.5261 | 6.10 | 98.285 | 0.829 | 0.948 | 0.0191 |
| 4 | 0.9511 | 9.68 | 114.639 | 0.378 | 1.105 | 0.0147 |
| 5 | 0.9625 | 11.90 | 142.320 | 3.002 | 1.372 | 0.0129 |

Pattern 2. VASP's last line for each group, forward and then reversed:

```
   1 F= -.14350451E+04 E0= -.14349309E+04  d E =-.228386E+00
   1 F= -.14350415E+04 E0= -.14349274E+04  d E =-.228197E+00
   1 F= -.14350429E+04 E0= -.14349287E+04  d E =-.228427E+00
   1 F= -.14350408E+04 E0= -.14349267E+04  d E =-.228205E+00
   1 F= -.14350398E+04 E0= -.14349257E+04  d E =-.228262E+00
   1 F= -.14350431E+04 E0= -.14349289E+04  d E =-.228397E+00
   1 F= -.14350380E+04 E0= -.14349238E+04  d E =-.228476E+00
   1 F= -.14350413E+04 E0= -.14349272E+04  d E =-.228199E+00
   1 F= -.14350406E+04 E0= -.14349267E+04  d E =-.227659E+00
   1 F= -.14350388E+04 E0= -.14349243E+04  d E =-.228989E+00
```

| Group | A² (meV) | DFT's work (meV) | S (meV²/eV²) | D (meV²) | Mean square (meV²) | Its λ |
| --- | --- | --- | --- | --- | --- | --- |
| 1 | 0.0959 | 2.31 | 39.074 | 0.355 | 0.377 | 0.0187 |
| 2 | 0.4226 | 5.20 | 71.548 | 0.600 | 0.690 | 0.0119 |
| 3 | 0.5939 | 6.02 | 73.150 | 0.859 | 0.705 | 0.0126 |
| 4 | 0.9795 | 9.15 | 99.723 | 0.309 | 0.962 | 0.0124 |
| 5 | 0.7594 | 9.28 | 149.311 | 3.393 | 1.440 | 0.0171 |

Pattern 3. VASP's last line for each group, forward and then reversed:

```
   1 F= -.14350436E+04 E0= -.14349296E+04  d E =-.228023E+00
   1 F= -.14350429E+04 E0= -.14349286E+04  d E =-.228548E+00
   1 F= -.14350390E+04 E0= -.14349248E+04  d E =-.228495E+00
   1 F= -.14350463E+04 E0= -.14349322E+04  d E =-.228109E+00
   1 F= -.14350395E+04 E0= -.14349252E+04  d E =-.228504E+00
   1 F= -.14350442E+04 E0= -.14349301E+04  d E =-.228197E+00
   1 F= -.14350412E+04 E0= -.14349271E+04  d E =-.228295E+00
   1 F= -.14350378E+04 E0= -.14349237E+04  d E =-.228333E+00
   1 F= -.14350370E+04 E0= -.14349228E+04  d E =-.228369E+00
   1 F= -.14350395E+04 E0= -.14349254E+04  d E =-.228244E+00
```

| Group | A² (meV) | DFT's work (meV) | S (meV²/eV²) | D (meV²) | Mean square (meV²) | Its λ |
| --- | --- | --- | --- | --- | --- | --- |
| 1 | 0.1025 | 2.51 | 45.753 | 0.590 | 0.441 | 0.0204 |
| 2 | 0.3374 | 3.59 | 53.726 | 0.384 | 0.518 | 0.0112 |
| 3 | 0.5669 | 5.41 | 95.400 | 1.424 | 0.920 | 0.0172 |
| 4 | 1.0152 | 9.74 | 89.907 | 0.192 | 0.867 | 0.0108 |
| 5 | 1.0101 | 12.17 | 182.293 | 3.459 | 1.758 | 0.0157 |

Here N = 1 × 12.2623 = 12.2623 per eV, which is kept at every width. Averaged over the patterns:

| Group | r | Frequency times √r (THz) | λ at 0.05 eV | λ at 0.1 eV | λ at 0.15 eV | λ at 0.2 eV | λ at 0.3 eV |
| --- | --- | --- | --- | --- | --- | --- | --- |
| 1 | 2.580 | 0.55 | 0.0220 | 0.0209 | 0.0203 | 0.0200 | 0.0215 |
| 2 | 1.686 | 0.73 | 0.0131 | 0.0108 | 0.0116 | 0.0126 | 0.0141 |
| 3 | 1.158 | 0.80 | 0.0149 | 0.0128 | 0.0163 | 0.0206 | 0.0266 |
| 4 | 0.970 | 0.98 | 0.0088 | 0.0089 | 0.0126 | 0.0159 | 0.0200 |
| 5 | 1.357 | 1.64 | 0.0079 | 0.0129 | 0.0152 | 0.0169 | 0.0179 |
| Sum |  |  | 0.0667 | 0.0663 | 0.0760 | 0.0861 | 0.1003 |

### The coupling and the temperature

| Gaussians' width (eV) | States per eV and atom at the Fermi level | λ in 24 atoms, at a fixed density of states |
| --- | --- | --- |
| 0.05 | 1.0219 | 0.067 |
| 0.1 | 0.9089 | 0.066 |
| 0.15 | 0.9077 | 0.076 |
| 0.2 | 0.9111 | 0.086 |
| 0.3 | 0.9058 | 0.100 |

The main supercell's patterns give 0.080, 0.073 and 0.075 at 0.15 eV, and their mean is λ = 0.076. Each group's standard deviation over the patterns, as a share of its mean, is 0.08, 0.03, 0.21, 0.16 and 0.14. Times its part of λ and over √3, these give 0.0009, 0.0002, 0.0019, 0.0011 and 0.0012, which in quadrature are the sampling error. The other errors are the average's largest change over the widths at which its mesh keeps half its density of states, and the density of states' error, given above:

| Sampling | Difference from the smaller cell, its sampling included | Gaussians' width in the average | In the density of states | In quadrature |
| --- | --- | --- | --- | --- |
| 0.003 | not tested | 0.024 | 0.002 | 0.025 |

At 47.99 K for each THz the groups' frequencies are 26, 35, 39, 47 and 79 K. Weighted by their parts of λ, their logarithmic mean is ω_log = 41 K and their root mean square is ω₂ = 48 K.

Allen and Dynes's formula is Tc = f₁ f₂ (ω_log/1.2) exp[−1.04 (1 + λ)/(λ − μ* (1 + 0.62 λ))], with f₁ = [1 + (λ/(2.46 (1 + 3.8 μ*)))^(3/2)]^(1/3) and f₂ = 1 + (ω₂/ω_log − 1) λ²/(λ² + (1.82 (1 + 6.3 μ*) ω₂/ω_log)²). It is zero where the denominator isn't positive. For μ* = 0.1 the denominator is −0.029, f₁ = 1.001 and f₂ = 1.000. In K, at λ and at the two ends of its bar:

| Coulomb repulsion μ*, a setting | At λ = 0.08 | At λ = 0.05 | At λ = 0.10 |
| --- | --- | --- | --- |
| 0 | under 0.01 | under 0.01 | under 0.01 |
| 0.1 | under 0.01 | under 0.01 | under 0.01 |
| 0.13 | under 0.01 | under 0.01 | under 0.01 |
| 0.16 | under 0.01 | under 0.01 | under 0.01 |

The electrons' heat capacity is γT, with γ = (π²k²/3) × 1.0219 per eV and atom × (1 + λ) = 2.592 mJ/K² for a mole of atoms.

The density's relative error, 0.031, moves both factors, and λ's other errors come to 0.024, so γ's bar is 2.409 × √(0.024² + [0.031 × (1 + 2λ)]²) = 0.103 mJ/K².

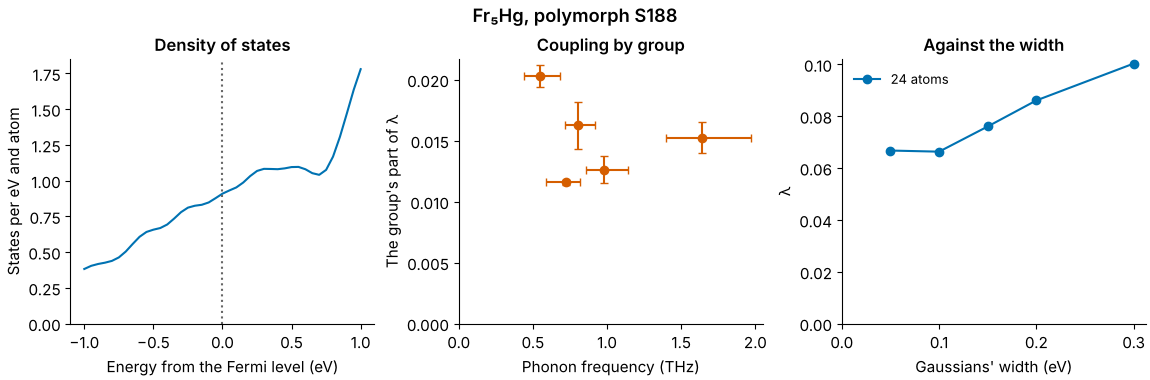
The density of states of both spins, with Gaussians of 0.1 eV (left). Each group of phonons' part of the coupling λ in the main supercell, with its range of frequencies and its sampling error (middle). The whole of λ against the width of the Gaussians that stand for the Fermi surface, at a fixed density of states (right).

### Limits

λ changes by over a quarter among the Gaussians' widths that were tried, on a mesh of 8 wave vectors. Its bar holds that change, and no finer mesh was tried.

On this mesh pairs of different states have all the weight, so the states' own shifts add nothing to λ, which no bar covers.

The supercell is the primitive cell, so only the phonons at Γ are sampled, and no acoustic ones. No bar covers that, and it may be the largest error.

The Coulomb repulsion μ* wasn't calculated, so the temperature is given for several settings, and always with the same mean phonon.

Every mode takes its group's mean correction to the stiffness, though the coupling itself softens the modes that couple most. Using the mean therefore tends to underestimate λ, which no bar covers.

The theory is isotropic and harmonic. Spin polarisation, spin fluctuations and spin–orbit coupling are left out, and no bar covers those or the functional's error.

Relaxed in PET-MAD the atoms moved by up to 0.92 Å, so its curvatures were taken at DFT's positions.

Modes that are imaginary or under 0.25 THz in PET-MAD, which need not be so in DFT, are left out: 25 of the supercell's 69.

### Wall time and hardware

Phonons by finite displacements in PET-MAD, supercells of 24 atoms: 99 s of wall time on 16 virtual x86-64 CPUs (AMD EPYC), loading included

## Molecular dynamics of Fr5Hg, polymorph S188

Classical molecular dynamics in the open learned potential PET-MAD (pet-mad-s v1.6.0), which learned r²SCAN, by velocity Verlet with stochastic rescaling of the velocities and of the cell, which sample the constant-temperature, constant-pressure ensemble. It asks whether the structure survives heat, where it melts, and how its atoms move. The nuclei are classical, which overstates the heat capacity and the expansion of light or stiffly bound atoms near room temperature, and understates their motion. The potential has no explicit electrons. The runs last tens of picoseconds in small boxes, so surviving them shows that nothing happens quickly, and says nothing of slow decomposition. PET-MAD has no spin–orbit coupling, and no bar covers that. The atomic mass is taken as 223 for Fr, and the heat and damage of radioactive decay are left out.

### The box

Relaxed again in the learned potential PET-MAD, the cell has 24 atoms, with a = 5.419, b = 9.572 and c = 49.180 Å, α = 93.5°, β = 93.2° and γ = 90.1°. Its volume is 105.931 Å³ per atom, 13.2% more than in r²SCAN+rVV10. This is the smallest cell with its shortest edges, and all directions below refer to it.

| Atom | Element | x | y | z |
| --- | --- | --- | --- | --- |
| 1 | Hg | 0.7865 | 0.8610 | 0.4525 |
| 2 | Hg | 0.2847 | 0.0266 | 0.4525 |
| 3 | Hg | 0.2864 | 0.3611 | 0.4525 |
| 4 | Hg | 0.7848 | 0.5267 | 0.4525 |
| 5 | Fr | 0.7586 | 0.1785 | 0.4053 |
| 6 | Fr | 0.7555 | 0.4931 | 0.7995 |
| 7 | Fr | 0.6730 | 0.1202 | 0.2081 |
| 8 | Fr | 0.7594 | 0.5365 | 0.5954 |
| 9 | Fr | 0.5833 | 0.0596 | 0.0042 |
| 10 | Fr | 0.4215 | 0.7295 | 0.9017 |
| 11 | Fr | 0.1116 | 0.9473 | 0.3093 |
| 12 | Fr | 0.3108 | 0.6675 | 0.6972 |
| 13 | Fr | 0.7408 | 0.7945 | 0.1063 |
| 14 | Fr | 0.0848 | 0.5596 | 0.0041 |
| 15 | Fr | 0.9203 | 0.2294 | 0.9018 |
| 16 | Fr | 0.6133 | 0.4472 | 0.3094 |
| 17 | Fr | 0.8100 | 0.1673 | 0.6972 |
| 18 | Fr | 0.2388 | 0.2947 | 0.1063 |
| 19 | Fr | 0.8058 | 0.2073 | 0.4992 |
| 20 | Fr | 0.2591 | 0.6786 | 0.4052 |
| 21 | Fr | 0.2547 | 0.9931 | 0.7995 |
| 22 | Fr | 0.1755 | 0.6202 | 0.2081 |
| 23 | Fr | 0.2584 | 0.0365 | 0.5954 |
| 24 | Fr | 0.3062 | 0.7073 | 0.4992 |

It was repeated 3×2×1 times, which gives 144 atoms and a box 16.2 Å wide at its narrowest. The time step was 3 fs, set by the lightest atom.

### Heating until it flows

Three independent runs began at 100 K and were heated at 20 K/ps at zero pressure, with the cell free to change size and shape. The first run's table has every element. Each row is a mean over 2 ps. An element's order is the projection of its 20 strongest Bragg amplitudes on those of the crystal at rest, Re Σ F(hkl) F₀(hkl)* / Σ |F₀(hkl)|². Vibration lowers it gently, and melting takes it to 0. Its move is the mean squared shift, in Å², of its atoms' mean positions since two rows before. The order counts as lost from where its mean over the atoms stays under 0.25, which sliding layers or turning groups can bring about too. The box flows from where every element's move stays over 1.5 Å².

| T (K) | Enthalpy (meV/atom) | V (Å³/atom) | Hg order | Fr order | Mean order | Hg move | Fr move |
| --- | --- | --- | --- | --- | --- | --- | --- |
| 120 | 0.0 | 106.328 | 0.97 | 0.61 | 0.67 | 0.00 | 0.00 |
| 160 | 9.8 | 106.619 | 0.97 | 0.65 | 0.70 | 0.01 | 0.37 |
| 199 | 20.4 | 106.217 | 0.96 | 0.66 | 0.71 | 0.01 | 1.22 |
| 239 | 33.7 | 107.026 | 0.94 | 0.41 | 0.50 | 0.02 | 1.51 |
| 279 | 43.0 | 107.570 | 0.90 | 0.44 | 0.52 | 0.06 | 0.98 |
| 319 | 55.5 | 109.029 | 0.90 | 0.42 | 0.50 | 0.04 | 1.47 |
| 358 | 72.4 | 110.084 | 0.85 | 0.32 | 0.41 | 0.08 | 2.01 |
| 398 | 83.4 | 111.640 | 0.90 | 0.25 | 0.36 | 0.05 | 2.63 |
| 438 | 95.7 | 112.175 | 0.87 | 0.21 | 0.32 | 0.50 | 3.15 |
| 478 | 104.8 | 113.712 | 0.85 | 0.15 | 0.27 | 0.20 | 4.29 |
| 518 | 115.5 | 114.054 | 0.85 | 0.14 | 0.26 | 0.18 | 6.84 |
| 557 | 129.2 | 115.579 | 0.79 | 0.14 | 0.25 | 0.25 | 7.07 |
| 597 | 145.8 | 117.145 | 0.70 | 0.12 | 0.22 | 1.28 | 8.97 |
| 637 | 161.5 | 119.575 | 0.58 | 0.11 | 0.19 | 1.88 | 7.89 |
| 677 | 176.4 | 121.782 | 0.38 | 0.05 | 0.10 | 4.99 | 9.50 |
| 716 | 198.1 | 123.756 | 0.28 | 0.00 | 0.04 | 7.01 | 11.77 |
| 756 | 209.0 | 124.882 | 0.16 | 0.00 | 0.02 | 10.10 | 12.74 |
| 796 | 219.7 | 125.584 | 0.11 | -0.02 | 0.01 | 11.77 | 14.40 |
| 836 | 226.7 | 127.397 | 0.08 | -0.02 | 0.00 | 11.68 | 13.93 |
| 876 | 240.2 | 129.695 | 0.08 | -0.01 | 0.00 | 16.83 | 17.33 |
| 915 | 248.2 | 129.283 | 0.10 | 0.00 | 0.02 | 10.52 | 19.37 |

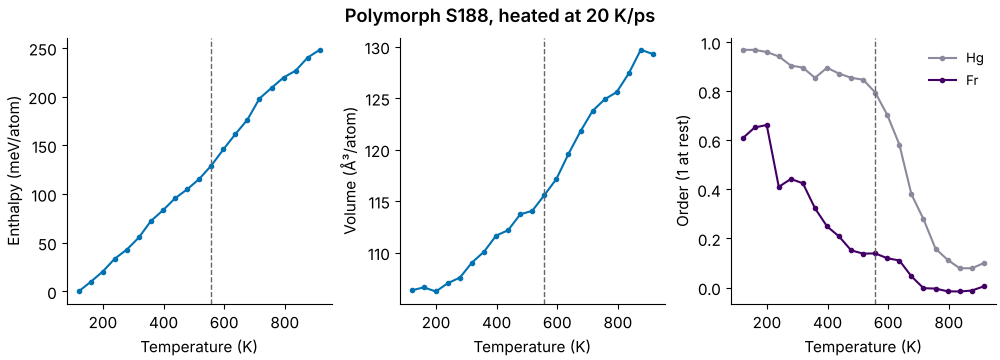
The enthalpy (from the first point), volume and each element's order as polymorph S188 is heated at 20 K/ps in the learned potential PET-MAD. The dashed line, at 557 K, is where the order's mean over the atoms falls under 0.25 for good.

Heated at 20 K/ps, the crystal lost its order at about 557 K, and all its atoms flowed from about 637 K. A perfect crystal with no surface superheats at this rate, so it would melt below where it flowed.

Another run, with the order's mean over the atoms, and the least move among the elements:

| T (K) | Enthalpy (meV/atom) | V (Å³/atom) | Mean order | Move |
| --- | --- | --- | --- | --- |
| 120 | 0.0 | 106.671 | 0.82 | 0.00 |
| 160 | 9.2 | 106.832 | 0.79 | 0.01 |
| 199 | 21.1 | 107.455 | 0.66 | 0.02 |
| 239 | 34.4 | 108.574 | 0.65 | 0.02 |
| 279 | 44.2 | 109.481 | 0.58 | 0.21 |
| 319 | 57.9 | 111.569 | 0.48 | 0.05 |
| 358 | 70.8 | 113.666 | 0.39 | 0.08 |
| 398 | 84.5 | 114.272 | 0.33 | 0.19 |
| 438 | 93.8 | 114.201 | 0.31 | 0.11 |
| 478 | 109.2 | 114.969 | 0.31 | 0.09 |
| 518 | 113.4 | 115.365 | 0.29 | 0.13 |
| 557 | 142.5 | 118.162 | 0.22 | 0.63 |
| 597 | 154.2 | 119.359 | 0.14 | 2.35 |
| 637 | 165.9 | 121.362 | 0.15 | 3.70 |
| 677 | 190.5 | 122.433 | 0.09 | 5.52 |
| 716 | 186.9 | 125.864 | 0.09 | 5.72 |
| 756 | 203.2 | 127.297 | 0.03 | 9.83 |
| 796 | 215.7 | 127.593 | 0.02 | 10.00 |
| 836 | 230.0 | 126.709 | 0.03 | 10.33 |
| 876 | 236.5 | 126.290 | 0.02 | 9.40 |
| 915 | 247.1 | 129.241 | 0.02 | 15.70 |

Another run, with the order's mean over the atoms, and the least move among the elements:

| T (K) | Enthalpy (meV/atom) | V (Å³/atom) | Mean order | Move |
| --- | --- | --- | --- | --- |
| 120 | 0.0 | 106.747 | 0.81 | 0.00 |
| 160 | 14.3 | 106.015 | 0.72 | 0.02 |
| 199 | 27.0 | 106.138 | 0.70 | 0.02 |
| 239 | 32.1 | 107.155 | 0.70 | 0.04 |
| 279 | 48.5 | 109.042 | 0.55 | 0.05 |
| 319 | 59.5 | 110.494 | 0.49 | 0.03 |
| 358 | 68.6 | 111.238 | 0.33 | 0.21 |
| 398 | 82.5 | 112.491 | 0.28 | 0.14 |
| 438 | 90.6 | 113.777 | 0.26 | 0.16 |
| 478 | 106.1 | 114.188 | 0.25 | 1.13 |
| 518 | 119.6 | 114.485 | 0.20 | 1.24 |
| 557 | 123.2 | 115.567 | 0.22 | 0.21 |
| 597 | 145.1 | 118.176 | 0.23 | 0.50 |
| 637 | 158.3 | 119.307 | 0.18 | 1.32 |
| 677 | 172.7 | 121.316 | 0.06 | 2.63 |
| 716 | 197.1 | 122.877 | 0.05 | 4.20 |
| 756 | 204.8 | 125.211 | 0.06 | 5.18 |
| 796 | 212.7 | 127.907 | 0.06 | 6.45 |
| 836 | 231.0 | 129.184 | 0.07 | 12.06 |
| 876 | 237.1 | 130.471 | 0.04 | 13.78 |
| 915 | 243.1 | 132.686 | 0.04 | 11.44 |
| 955 | 262.0 | 135.203 | 0.02 | 12.79 |
| 995 | 270.7 | 137.285 | 0.03 | 14.11 |
| 1035 | 280.4 | 138.618 | 0.05 | 13.90 |
| 1074 | 292.5 | 138.306 | 0.03 | 14.72 |
| 1114 | 312.7 | 139.802 | 0.04 | 17.35 |

Read in the same way, the runs give:

| Run | Order lost (K) | Flows (K) |
| --- | --- | --- |
| 1 | 557 | 637 |
| 2 | 557 | 597 |
| 3 | 478 | 677 |

Over 3 independent heating runs the order was lost at 531 ± 27 K. That error is the runs' scatter, and leaves out the potential's own. It is the standard error of the mean, or half the step between rows if that is larger.

The crystal was to be compared with its melt at 520 K, but by itself it had lost most of its order at 300 K, so those runs are set aside. So there is no melting point, and the heating gives only an upper bound on where this structure survives.

### Runs at fixed temperatures

Independent runs began from the crystal at rest. Each settled for 5 ps and was measured for 10 ps at zero pressure, and then ran for 10 ps in its mean cell with a weak thermostat, so that the vibrations are undisturbed. The temperatures were chosen from the runs above. The enthalpy is measured from the crystal at rest, and errors are from five blocks, taken 1.5 times since blocks so short are correlated.

| T set (K) | T found (K) | Enthalpy (meV/atom) | V (Å³/atom) | a (Å) | b (Å) | c (Å) | α (°) | β (°) | γ (°) |
| --- | --- | --- | --- | --- | --- | --- | --- | --- | --- |
| 100 | 96 | 27.5 ± 0.6 | 108.946 ± 0.391 | 5.483 ± 0.017 | 9.671 ± 0.009 | 49.436 ± 0.029 | 93.08 ± 0.08 | 92.54 ± 0.08 | 90.63 ± 0.12 |
| 200 | 200 | 55.9 ± 2.4 | 109.215 ± 0.355 | 5.510 ± 0.002 | 9.579 ± 0.003 | 49.831 ± 0.168 | 93.41 ± 0.04 | 93.24 ± 0.14 | 89.21 ± 0.19 |
| 300 | 305 | 89.6 ± 3.4 | 111.630 ± 0.936 | 5.521 ± 0.006 | 9.766 ± 0.027 | 49.855 ± 0.280 | 93.87 ± 0.11 | 92.67 ± 0.19 | 90.34 ± 0.06 |

A run that is still changing shows a drift. These are successive tenths of each measured stretch, as the enthalpy in meV per atom and V in Å³ per atom.

| Tenth | 100 K | 200 K | 300 K |
| --- | --- | --- | --- |
| 1 | 27.3, 108.314 | 57.6, 107.997 | 84.9, 110.058 |
| 2 | 26.0, 108.531 | 56.0, 108.968 | 78.2, 110.233 |
| 3 | 25.6, 108.450 | 54.4, 109.013 | 84.4, 110.535 |
| 4 | 27.5, 108.510 | 53.8, 108.994 | 91.3, 110.379 |
| 5 | 28.6, 108.641 | 49.2, 108.905 | 91.5, 110.742 |
| 6 | 28.2, 108.831 | 52.5, 109.611 | 95.8, 111.764 |
| 7 | 28.2, 108.978 | 55.9, 109.733 | 96.7, 112.990 |
| 8 | 27.6, 109.353 | 57.2, 110.125 | 91.5, 112.717 |
| 9 | 28.4, 109.751 | 61.4, 109.460 | 89.9, 112.917 |
| 10 | 27.5, 109.900 | 60.8, 109.217 | 92.1, 113.316 |

Straight lines were put through the runs at 100 and 200 K. They take the two coldest runs, and further ones for as long as the framework stands, no element diffuses and the relaxed frame stays within 3 meV per atom of the coldest's (below). A line's slope is Σ (T − T̄) y / Σ (T − T̄)², where T is the temperature found and Σ (T − T̄)² = 5408 K². With y = ln V, the volume's expansion is 0.128/5408 = 24 ± 47 × 10⁻⁶/K. The same for a, b and c gives 49 ± 29, -93 ± 9 and 77 ± 33 × 10⁻⁶/K. With y the enthalpy in meV, the heat capacity is 1475/5408 = 0.2728 meV/K per atom, or 3.17 ± 0.28 k. The errors are from the blocks' errors, or from the points' scatter about the line where that is larger. These are means over that range with classical nuclei, and a classical harmonic crystal has exactly 3 k. Here Fr's order falls from 0.82 to 0.44, so the slopes need not be those of the undisturbed crystal at 100 K.

### Whether it survives

The last frame of each run was relaxed at 0 K, cell and all. A crystal that only vibrated returns to its starting energy, one that gathered defects ends above it, and an end below it is a lower structure or distortion that this box can hold. The framework counts as standing if the order's mean over the atoms is over 0.2 and some element's is over 0.3.

| T (K) | Hg order | Fr order | Mean order | Relaxed energy (meV/atom) | Relaxed V (Å³/atom) | Atoms off their sites |
| --- | --- | --- | --- | --- | --- | --- |
| 100 | 0.97 | 0.82 | 0.85 | 0.4 | 107.466 | 47 Fr |
| 200 | 0.95 | 0.44 | 0.53 | 1.9 | 106.744 | 48 Fr |
| 300 | 0.73 | 0.03 | 0.15 | 9.8 | 109.833 | 24 Hg, 119 Fr |

The framework stood for 25 ps at 100 and 200 K. It lost most or all of its order at 300 K, whether by melting, by groups that turn or slide, or by a change of structure. That from 300 K ended 9.8 meV per atom above the starting structure, with 143 atoms more than 0.7 Å from any starting site of their element, and 200 K gave a higher state too. That from 100 K ended level with the starting structure, with 47 atoms more than 0.7 Å from any starting site of their element. Fr changed place at 200 K without travelling far, whether by hops, by groups that turn or by a part that slid. Most Fr atoms were at some time over 1 Å from their first site at 100 K, though no D was resolved. Wide swings, groups that turn or tilt, and a few hops can each do that.

Lost order needn't be melting: an element whose atoms stay, or that keeps a reflection well above chance (2/√atoms), is still ordered, as when groups turn or layers or chains slide. Its size is the Bragg amplitude per atom, at most 1, over three frames from the last fifth of the run, and only reflections over chance or 0.5 at rest are searched.

| T (K) | element | atoms | beyond 2 Å | beyond 6 Å | its strongest reflection | at rest | at the end | chance can give |
| --- | --- | --- | --- | --- | --- | --- | --- | --- |
| 300 | Hg | 24 | 0 | 0 | 0 0 1 | 1.00 | 1.00 | 0.41 |
| 300 | Fr | 120 | 76 | 10 | 0 0 10 | 0.96 | 0.50 | 0.18 |

### Thermal motion

The atoms' paths were followed over the last 20 ps of each run.

The mean squared displacement of Hg, in Å²:

| Time (ps) | 100 K | 200 K | 300 K |
| --- | --- | --- | --- |
| 0.05 | 0.004 | 0.007 | 0.010 |
| 0.10 | 0.013 | 0.027 | 0.035 |
| 0.15 | 0.028 | 0.057 | 0.074 |
| 0.20 | 0.046 | 0.094 | 0.122 |
| 0.31 | 0.083 | 0.174 | 0.226 |
| 0.51 | 0.130 | 0.282 | 0.379 |
| 0.82 | 0.120 | 0.275 | 0.406 |
| 1.27 | 0.140 | 0.294 | 0.411 |
| 1.99 | 0.124 | 0.297 | 0.416 |
| 3.01 | 0.138 | 0.331 | 0.452 |
| 3.98 | 0.143 | 0.350 | 0.541 |
| 5.00 | 0.141 | 0.359 | 0.634 |
| 6.02 | 0.140 | 0.358 | 0.708 |
| 6.99 | 0.157 | 0.378 | 0.812 |
| 8.01 | 0.163 | 0.418 | 0.892 |

The mean squared displacement of Fr, in Å²:

| Time (ps) | 100 K | 200 K | 300 K |
| --- | --- | --- | --- |
| 0.05 | 0.003 | 0.006 | 0.010 |
| 0.10 | 0.012 | 0.024 | 0.039 |
| 0.15 | 0.025 | 0.052 | 0.084 |
| 0.20 | 0.043 | 0.088 | 0.144 |
| 0.31 | 0.088 | 0.182 | 0.299 |
| 0.51 | 0.191 | 0.406 | 0.678 |
| 0.82 | 0.312 | 0.689 | 1.197 |
| 1.27 | 0.381 | 0.892 | 1.675 |
| 1.99 | 0.393 | 1.059 | 2.240 |
| 3.01 | 0.396 | 1.238 | 2.931 |
| 3.98 | 0.448 | 1.558 | 3.701 |
| 5.00 | 0.484 | 1.799 | 4.533 |
| 6.02 | 0.499 | 2.047 | 5.416 |
| 6.99 | 0.531 | 2.289 | 6.354 |
| 8.01 | 0.529 | 2.380 | 7.451 |

U is the variance of an atom's position along one direction, for the atoms that kept to one site, with their mean position over each picosecond within 1 Å of it, and B = 8π²U is the thermal factor that diffraction would measure. Their errors are from the scatter among copies of one site, and from how far the run was off its temperature, and are doubled, since the copies don't move independently. The counts and the furthest move compare an atom's mean position in the last picosecond with that in the first, so they leave out vibration and fast turning. D is a sixth of the slope of the mean squared displacement, between a tenth and four tenths of the run. It is resolved if it's over three times its error, from resampling the atoms, and ten atoms went beyond 2 Å, or if it's over twice its error and five went beyond 6 Å. The element then diffuses if two went beyond 6 Å, and otherwise D is an upper limit. Short of that, it changes place if any atom went beyond 2 Å, and strays if over a quarter of its atoms didn't keep to one site. Otherwise it vibrates, off its site if half its atoms ended over 0.5 Å from any. The box counts as shifted if a fifth of every element went beyond 2 Å, or lay off its sites once relaxed (half, if that changed the energy by over 1.5 meV per atom). U and B are then upper limits, and only an element that went half as far again as any other gets a D. A run that lost its order gets no D, which would not be this crystal's.

| T (K) | Element | Atoms | Kept one site | Median from a site (Å) | U (Å²) | B (Å²) | Over 2 Å | Over 6 Å | Furthest (Å) | D (cm²/s) | Verdict |
| --- | --- | --- | --- | --- | --- | --- | --- | --- | --- | --- | --- |
| 100 | Hg | 24 | 24 | 0.31 | 0.0226 ± 0.0020 | 1.78 ± 0.15 | 0 | 0 | 0.4 | not resolved | vibrates |
| 100 | Fr | 120 | 42 | 0.49 | 0.0407 ± 0.0034 | 3.22 ± 0.27 | 0 | 0 | 1.1 | not resolved | strays |
| 200 | Hg | 24 | 24 | 0.31 | 0.0566 ± 0.0024 | 4.47 ± 0.19 | 0 | 0 | 0.6 | not resolved | vibrates |
| 200 | Fr | 120 | 24 | 1.08 | 0.0595 ± 0.0027 | 4.70 ± 0.21 | 17 | 0 | 3.7 | at most 3.89e-6 ± 3.84e-7 | changes place |
| 300 | Hg | 24 | 0 | 1.27 | none | none | 0 | 0 | 1.7 | not given | order lost |
| 300 | Fr | 120 | 0 | 1.62 | none | none | 76 | 10 | 12.4 | not given | order lost |

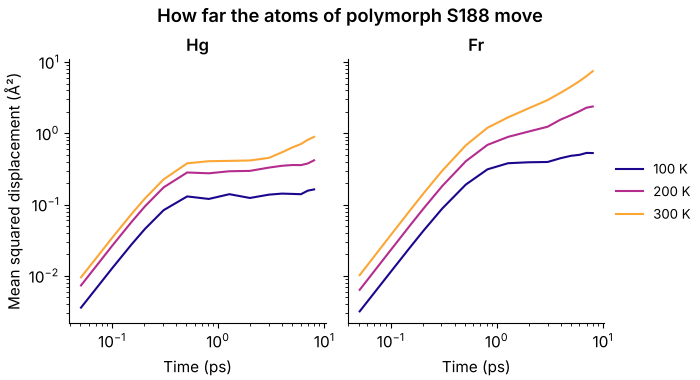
Each element's mean squared displacement against time in polymorph S188, with no defects put in. A level line is bounded motion, such as vibration or a group's turning, and one that keeps rising is hopping, diffusion or the sliding of layers or chains, or, in a run that lost its order, flow.

### Radial distributions

g(r) is the density of one element's atoms at a distance r from another's, over their mean density. It was gathered in the mean cell in steps of 0.05 Å, and is printed in steps of 0.1 Å from the first that isn't empty.

At 100 K:

| r (Å) | Hg–Hg | Hg–Fr | Fr–Fr |
| --- | --- | --- | --- |
| 2.85 | 1.90 | 0 | 0 |
| 2.95 | 12.88 | 0 | 0 |
| 3.05 | 36.49 | 0 | 0 |
| 3.15 | 39.72 | 0 | 0 |
| 3.25 | 29.66 | 0 | 0 |
| 3.35 | 16.74 | 0 | 0 |
| 3.45 | 7.60 | 0.01 | 0 |
| 3.55 | 4.54 | 0.15 | 0 |
| 3.65 | 2.86 | 1.41 | 0 |
| 3.75 | 0.74 | 4.63 | 0 |
| 3.85 | 0.24 | 9.00 | 0 |
| 3.95 | 0 | 10.89 | 0 |
| 4.05 | 0 | 7.85 | 0 |
| 4.15 | 0 | 4.05 | 0 |
| 4.25 | 0 | 1.60 | 0 |
| 4.35 | 0 | 0.28 | 0.03 |
| 4.45 | 0 | 0.09 | 0.10 |
| 4.55 | 0 | 0.03 | 0.19 |
| 4.65 | 0 | 0 | 0.30 |
| 4.75 | 0 | 0 | 0.24 |
| 4.85 | 0 | 0 | 0.20 |
| 4.95 | 0.14 | 0 | 0.34 |
| 5.05 | 0.41 | 0 | 0.68 |
| 5.15 | 2.28 | 0 | 1.23 |
| 5.25 | 7.41 | 0 | 2.12 |
| 5.35 | 14.94 | 0 | 3.06 |
| 5.45 | 21.06 | 0 | 3.63 |
| 5.55 | 21.51 | 0 | 4.34 |
| 5.65 | 16.51 | 0 | 4.47 |
| 5.75 | 10.94 | 0 | 4.14 |
| 5.85 | 4.06 | 0 | 3.37 |
| 5.95 | 2.50 | 0 | 2.40 |

At 200 K:

| r (Å) | Hg–Hg | Hg–Fr | Fr–Fr |
| --- | --- | --- | --- |
| 2.75 | 0.90 | 0 | 0 |
| 2.85 | 5.32 | 0 | 0 |
| 2.95 | 21.45 | 0 | 0 |
| 3.05 | 34.56 | 0 | 0 |
| 3.15 | 33.35 | 0 | 0 |
| 3.25 | 24.75 | 0 | 0 |
| 3.35 | 13.37 | 0 | 0 |
| 3.45 | 7.31 | 0.10 | 0 |
| 3.55 | 7.06 | 0.92 | 0 |
| 3.65 | 3.13 | 2.87 | 0 |
| 3.75 | 1.85 | 4.97 | 0 |
| 3.85 | 0.58 | 7.35 | 0 |
| 3.95 | 0.22 | 7.26 | 0 |
| 4.05 | 0.32 | 5.98 | 0 |
| 4.15 | 0.10 | 4.71 | 0 |
| 4.25 | 0 | 2.86 | 0.02 |
| 4.35 | 0 | 1.38 | 0.03 |
| 4.45 | 0 | 0.79 | 0.06 |
| 4.55 | 0 | 0.31 | 0.17 |
| 4.65 | 0.16 | 0.10 | 0.26 |
| 4.75 | 0.08 | 0.05 | 0.45 |
| 4.85 | 0.59 | 0.01 | 0.63 |
| 4.95 | 1.42 | 0 | 0.98 |
| 5.05 | 2.78 | 0 | 1.41 |
| 5.15 | 5.10 | 0 | 1.88 |
| 5.25 | 10.08 | 0 | 2.30 |
| 5.35 | 13.55 | 0 | 2.95 |
| 5.45 | 16.27 | 0 | 3.05 |
| 5.55 | 16.27 | 0 | 3.39 |
| 5.65 | 13.90 | 0 | 3.41 |
| 5.75 | 10.63 | 0 | 3.12 |
| 5.85 | 7.72 | 0.01 | 2.85 |
| 5.95 | 4.43 | 0.02 | 2.47 |

At 300 K:

| r (Å) | Hg–Hg | Hg–Fr | Fr–Fr |
| --- | --- | --- | --- |
| 2.65 | 0.25 | 0 | 0 |
| 2.75 | 1.15 | 0 | 0 |
| 2.85 | 9.55 | 0 | 0 |
| 2.95 | 22.87 | 0 | 0 |
| 3.05 | 29.20 | 0 | 0 |
| 3.15 | 26.18 | 0 | 0 |
| 3.25 | 19.69 | 0.02 | 0 |
| 3.35 | 15.25 | 0.02 | 0 |
| 3.45 | 10.90 | 0.25 | 0 |
| 3.55 | 7.34 | 1.12 | 0 |
| 3.65 | 4.55 | 2.78 | 0 |
| 3.75 | 3.04 | 4.98 | 0 |
| 3.85 | 2.52 | 6.59 | 0 |
| 3.95 | 0.91 | 6.85 | 0 |
| 4.05 | 0.65 | 5.72 | 0 |
| 4.15 | 0.41 | 4.30 | 0.03 |
| 4.25 | 0.10 | 3.18 | 0.08 |
| 4.35 | 0.19 | 1.93 | 0.12 |
| 4.45 | 0.09 | 1.13 | 0.23 |
| 4.55 | 0 | 0.65 | 0.43 |
| 4.65 | 0.08 | 0.28 | 0.56 |
| 4.75 | 0.39 | 0.17 | 0.87 |
| 4.85 | 0.75 | 0.05 | 1.07 |
| 4.95 | 2.17 | 0.04 | 1.34 |
| 5.05 | 2.29 | 0.02 | 1.57 |
| 5.15 | 6.09 | 0 | 1.87 |
| 5.25 | 8.43 | 0.01 | 2.09 |
| 5.35 | 11.74 | 0.01 | 2.42 |
| 5.45 | 11.74 | 0 | 2.58 |
| 5.55 | 13.38 | 0 | 2.66 |
| 5.65 | 13.42 | 0.01 | 2.56 |
| 5.75 | 11.17 | 0.01 | 2.52 |
| 5.85 | 8.66 | 0.01 | 2.36 |
| 5.95 | 7.98 | 0.03 | 2.20 |

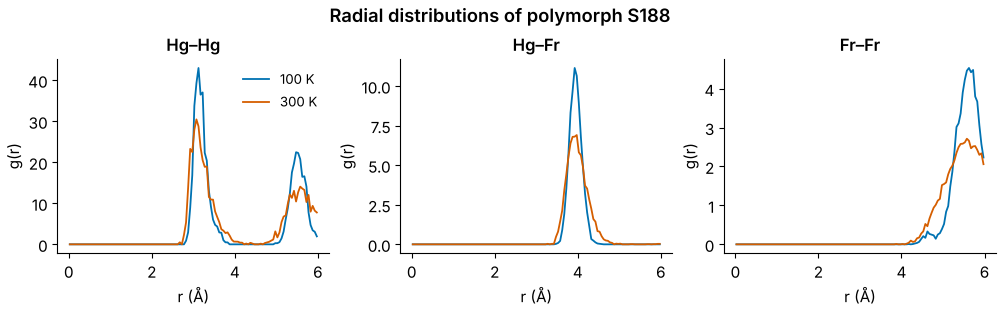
The radial distribution of each pair of elements in polymorph S188, at 100 and 300 K.

The number of neighbours is the integral of 4πr²ρ g(r) out to the minimum after the first peak, on the finer steps. A peak under 0.8 doesn't count, and a pair is left out unless g(r), smoothed, then falls to under 1 and under 0.6 of the peak within the range gathered.

| T (K) | Pair | Peak (Å) | Height | Minimum (Å) | Of the second round the first | Of the first round the second |
| --- | --- | --- | --- | --- | --- | --- |
| 100 | Hg–Hg | 3.12 | 43.0 | 4.00 | 3.00 | 3.00 |
| 200 | Hg–Hg | 3.12 | 37.4 | 4.30 | 3.00 | 3.00 |
| 300 | Hg–Hg | 3.08 | 30.4 | 4.60 | 3.00 | 3.00 |
| 100 | Hg–Fr | 3.93 | 11.1 | 4.75 | 6.00 | 1.20 |
| 200 | Hg–Fr | 3.88 | 7.5 | 5.05 | 6.00 | 1.20 |
| 300 | Hg–Fr | 3.98 | 6.9 | 5.50 | 6.00 | 1.20 |

### Vibrational spectra

Each element's spectrum is the power of the Fourier transform of its velocities, in overlapping windows of 4 ps, with the frequencies corrected for the time step. For comparison the 432 harmonic modes of the same box were found at 0 K by finite displacements, up to 2.2 THz, and none is imaginary beyond 0.3i THz. The difference between the two is from expansion and anharmonic motion.

The spectrum of Hg in 1/THz, smoothed by a Gaussian of σ = 0.15 THz, up to 2.4 THz and without the empty rows:

| THz | Harmonic | 100 K | 200 K | 300 K |
| --- | --- | --- | --- | --- |
| 0.12 | 0.052 | 0.103 | 0.146 | 0.151 |
| 0.38 | 0.176 | 0.274 | 0.304 | 0.344 |
| 0.62 | 0.434 | 0.526 | 0.628 | 0.648 |
| 0.88 | 0.969 | 0.883 | 0.989 | 0.927 |
| 1.12 | 1.304 | 1.022 | 0.931 | 0.847 |
| 1.38 | 0.813 | 0.686 | 0.512 | 0.491 |
| 1.62 | 0.177 | 0.290 | 0.218 | 0.243 |
| 1.88 | 0.054 | 0.105 | 0.103 | 0.127 |
| 2.12 | 0.006 | 0.040 | 0.048 | 0.067 |
| 2.38 | 0.001 | 0.020 | 0.024 | 0.038 |

The spectrum of Fr in 1/THz, smoothed by a Gaussian of σ = 0.15 THz, up to 2.4 THz and without the empty rows:

| THz | Harmonic | 100 K | 200 K | 300 K |
| --- | --- | --- | --- | --- |
| 0.12 | 0.229 | 0.479 | 0.568 | 0.671 |
| 0.38 | 0.768 | 0.917 | 0.973 | 0.981 |
| 0.62 | 0.852 | 1.046 | 1.042 | 0.995 |
| 0.88 | 0.653 | 0.719 | 0.676 | 0.628 |
| 1.12 | 0.407 | 0.364 | 0.312 | 0.267 |
| 1.38 | 0.326 | 0.180 | 0.133 | 0.098 |
| 1.62 | 0.271 | 0.081 | 0.050 | 0.037 |
| 1.88 | 0.232 | 0.033 | 0.021 | 0.016 |
| 2.12 | 0.196 | 0.014 | 0.010 | 0.008 |
| 2.38 | 0.040 | 0.007 | 0.005 | 0.004 |

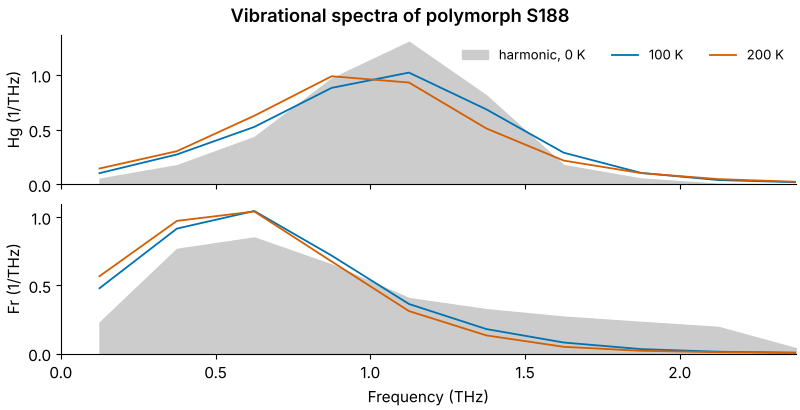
Each element's vibrational spectrum in polymorph S188, from its velocities at 100 and 200 K, over the harmonic spectrum of the same box at 0 K (grey). Each curve has an area of 1.

Each element's mean frequency is the first moment of its spectrum before smoothing, from 0.2 THz to a quarter above the highest harmonic mode. Broad tails count in it, so it can rise while the peaks fall. The table has it in THz, with the error from the scatter between parts of the run, as a root mean square over the temperatures, and its change from the harmonic one.

| Element | Harmonic | 100 K | 200 K | 300 K |
| --- | --- | --- | --- | --- |
| Hg | 1.04 | 1.05 ± 0.03 (+0.5%) | 1.00 ± 0.03 (−3.8%) | 1.02 ± 0.03 (−2.8%) |
| Fr | 0.93 | 0.69 ± 0.01 (−25.8%) | 0.64 ± 0.01 (−30.5%) | 0.62 ± 0.01 (−33.5%) |

## Field gradients at the nuclei of Fr5Hg, polymorph S188

A nucleus with a spin above 1/2 isn't spherical, so its energy depends on its direction in the gradient of the electric field at its site. That gradient is a traceless tensor, zero at a cubic site, and comes mostly from the atom's own p and d electrons close to the nucleus. It is therefore a sensitive mark of how a site is bonded. Its principal values are ordered so that |Vxx| ≤ |Vyy| ≤ |Vzz|, and it is described by Vzz and the asymmetry η = |Vxx − Vyy|/|Vzz|. The sign of Vzz means little where η is near 1.

VASP finds the tensor from the all-electron density that the PAW method rebuilds inside each atom. The structures are held as they were relaxed in r²SCAN+rVV10, and the dispersion term, which hardly touches the density, is left out here. Each run is made in r²SCAN and again in LAK, a meta-GGA of another design, and the difference is the error bar. Each functional has its own zero of total energy, so the two energies can't be compared. The bar shows how far a value hangs on the functional, and leaves out the error of the structure, vibrations and spin–orbit coupling. Like atoms' values are averaged. A gradient under 0.005×10²¹ V/m² is within the numerical noise, and gets no η or coupling. 

The coupling C_Q = eQVzz/h sets the levels of H = h C_Q [3Iz² − I(I + 1) + η(Ix² − Iy²)]/(4I(2I − 1)), whose transitions in no magnetic field are the lines of quadrupole resonance. Nuclear constants, which are inputs: ²⁰¹Hg, spin 3/2, Q = 387 mb.

Polymorph S188 has the space group P1 and 24 atoms in its cell. Taken as metals: Fr5Hg, Fr, FrHg2.

For reference, Fr and FrHg2 are relaxed in the same way and put through the same calculation. They made up the lowest mixture of competing phases at 0 K in the learned potential of the structure search. DFT may favour another mixture, so a sample that split could hold other phases, with other spectra.

### Fr5Hg, polymorph S188

Within 0.02 Å its space group is P1, and its cell of 24 atoms has these vectors in Å, which fix x, y and z: a₁ = (5.2050, 0.0000, 0.0000); a₂ = (0.1662, 9.5891, 0.0000); a₃ = (2.1287, 2.8053, 45.0043). Each atom's number in VASP's tables for this cell (a supercell has its own), its site and its fractional coordinates are:

```
  1 Hg1   0.67587 0.86324 0.54791
  2 Hg2   0.17324 0.03217 0.54758
  3 Hg3   0.17696 0.36041 0.54782
  4 Hg4   0.67790 0.53160 0.54774
  5 Fr1   0.65340 0.18197 0.60086
  6 Fr2   0.02374 0.50924 0.20010
  7 Fr3   0.57094 0.12612 0.79333
  8 Fr4   0.82645 0.51884 0.39963
  9 Fr5   0.40556 0.05487 0.99777
 10 Fr6   0.38762 0.71975 0.09601
 11 Fr7   0.24955 0.92604 0.69514
 12 Fr8   0.35022 0.69774 0.30047
 13 Fr9   0.45094 0.79770 0.89556
 14 Fr10  0.92193 0.53753 0.99487
 15 Fr11  0.92950 0.22466 0.10084
 16 Fr12  0.75180 0.43142 0.69672
 17 Fr13  0.79720 0.19812 0.29529
 18 Fr14  0.88289 0.28666 0.89515
 19 Fr15  0.69300 0.21639 0.49461
 20 Fr16  0.15942 0.68107 0.59999
 21 Fr17  0.46466 0.99708 0.19904
 22 Fr18  0.12114 0.61184 0.79763
 23 Fr19  0.33494 0.02294 0.39838
 24 Fr20  0.19961 0.71591 0.49526
```

| Site | Atoms in the cell | Neighbours (within 1.2 times either atom's nearest, as they are or scaled by covalent radii, with no atom but hydrogen between; a cation among anions lists only those) |
| --- | --- | --- |
| Hg1 | 1 | 3 Hg at 3.05–3.18 Å; 6 Fr at 3.84–4.03 Å |
| Hg2 | 1 | 3 Hg at 3.05–3.15 Å; 6 Fr at 3.85–3.99 Å |
| Hg3 | 1 | 3 Hg at 3.05–3.15 Å; 6 Fr at 3.82–4.03 Å |
| Hg4 | 1 | 3 Hg at 3.05–3.18 Å; 6 Fr at 3.82–4.00 Å |
| Fr1 | 1 | 6 Hg at 3.84–4.00 Å; 8 Fr at 4.78–5.49 Å |
| Fr2 | 1 | 9 Fr at 5.18–5.47 Å |
| Fr3 | 1 | 8 Fr at 5.16–5.48 Å |
| Fr4 | 1 | 9 Fr at 5.05–5.44 Å |
| Fr5 | 1 | 7 Fr at 5.20–5.49 Å |
| Fr6 | 1 | 7 Fr at 5.20–5.48 Å |
| Fr7 | 1 | 9 Fr at 5.07–5.46 Å |
| Fr8 | 1 | 8 Fr at 5.20–5.39 Å |
| Fr9 | 1 | 8 Fr at 5.20–5.50 Å |
| Fr10 | 1 | 6 Fr at 5.20–5.49 Å |
| Fr11 | 1 | 9 Fr at 5.20–5.49 Å |
| Fr12 | 1 | 9 Fr at 5.13–5.46 Å |
| Fr13 | 1 | 7 Fr at 5.18–5.36 Å |
| Fr14 | 1 | 8 Fr at 5.20–5.50 Å |
| Fr15 | 1 | 6 Hg at 3.82–4.03 Å; 8 Fr at 4.78–5.48 Å |
| Fr16 | 1 | 6 Hg at 3.82–3.99 Å; 1 Fr at 4.71 Å; 7 Fr at 5.07–5.49 Å |
| Fr17 | 1 | 8 Fr at 5.20–5.47 Å |
| Fr18 | 1 | 8 Fr at 5.19–5.48 Å |
| Fr19 | 1 | 8 Fr at 5.14–5.44 Å |
| Fr20 | 1 | 6 Hg at 3.84–4.03 Å; 1 Fr at 4.71 Å; 7 Fr at 5.14–5.48 Å |

The main run is in r²SCAN, on a 8×5×1 mesh of k-points. Its settings, its last cycles and its gradients are:

```
ENCUT = 600
LASPH = True
EDIFF = 4.8e-06
ISMEAR = 0
SIGMA = 0.1
METAGGA = R2SCAN
LEFG = True

       N       E                     dE             d eps       ncg     rms          rms(c)
DAV:  10    -0.144708125250E+04   -0.64889E-04   -0.87204E-05  6320   0.262E-02    0.131E-02
DAV:  11    -0.144708128423E+04   -0.31729E-04   -0.62414E-05  5856   0.230E-02    0.631E-03
DAV:  12    -0.144708128895E+04   -0.47239E-05   -0.13631E-05  5280   0.125E-02
   1 F= -.14470813E+04 E0= -.14470155E+04  d E =-.131585E+00

Electric field gradients (V/A^2)
---------------------------------------------------------------------
 ion       V_xx      V_yy      V_zz      V_xy      V_xz      V_yz
---------------------------------------------------------------------
   1     -98.574   -96.015   194.589    -2.953    -1.953     2.209
   2     -92.655  -102.031   194.685    -4.408    -2.717     3.551
   3     -89.160  -105.890   195.050    -2.776    -2.280     3.483
   4     -93.441   -98.004   191.445    -1.353    -2.241     4.802
   5       6.439     4.805   -11.243     4.036    -2.751     1.490
   6       4.770     0.989    -5.760     6.679    -3.868    -4.237
   7       1.535    -5.571     4.035     4.480     4.063    -1.925
   8      -0.029   -16.530    16.559     1.198    -0.660    -8.991
   9       9.267     2.550   -11.817    -2.877    -4.615    -1.703
  10      10.233     0.548   -10.781     0.390    -4.739    -5.698
  11      -2.631   -13.771    16.402     4.783     0.856     1.033
  12       5.456   -10.000     4.545     1.366     1.220    -5.199
  13       9.158     0.462    -9.620     2.203     2.924     4.331
  14      11.392     1.722   -13.115    -2.030     1.149     3.011
  15      10.995     0.285   -11.280    -0.572    -4.195    -2.415
  16      -4.434   -11.929    16.363     4.834    -1.690    -2.043
  17       4.577    -7.814     3.238     4.290    -3.052    -4.572
  18       4.502     1.763    -6.265     4.575     1.075     4.234
  19       4.521     5.692   -10.213     3.137     1.325    -5.483
  20       2.648     1.902    -4.550     3.150    -1.024     3.631
  21       7.453    -2.012    -5.441     4.627     0.462    -3.125
  22       1.972    -4.248     2.276     3.526     3.359     0.032
  23       1.562   -14.475    12.913     1.741    -1.860    -3.214
  24       5.372     1.707    -7.079     1.971     0.126    -4.031
```

For an error bar it is repeated in LAK, on a 8×5×1 mesh of k-points. Its settings, its last cycles and its gradients are:

```
ENCUT = 600
LASPH = True
EDIFF = 4.8e-06
ISMEAR = 0
SIGMA = 0.1
METAGGA = LAK
LEFG = True

       N       E                     dE             d eps       ncg     rms          rms(c)
DAV:  18     0.136397045423E+04   -0.53983E-05   -0.13697E-05  4560   0.960E-03    0.172E-03
DAV:  19     0.136397044851E+04   -0.57160E-05   -0.22679E-05  4824   0.107E-02    0.199E-03
DAV:  20     0.136397044497E+04   -0.35397E-05   -0.14389E-05  4832   0.917E-03
   1 F= 0.13639704E+04 E0= 0.13640327E+04  d E =-.124529E+00

Electric field gradients (V/A^2)
---------------------------------------------------------------------
 ion       V_xx      V_yy      V_zz      V_xy      V_xz      V_yz
---------------------------------------------------------------------
   1     -72.665   -60.707   133.372     0.911    -2.089     1.879
   2     -69.221   -63.855   133.076    -0.354    -2.699     3.210
   3     -66.315   -67.369   133.684     0.859    -2.468     3.515
   4     -68.735   -61.735   130.470     2.126    -2.181     4.595
   5       5.305    10.043   -15.348     4.695    -2.431     1.820
   6       3.746     0.301    -4.047     1.086    -2.038    -2.479
   7       1.307   -11.672    10.366     0.784     3.531    -3.223
   8      -4.726   -12.762    17.487     0.540    -1.230    -5.737
   9       8.089    -0.412    -7.677    -1.017    -1.867    -0.040
  10       8.921    -2.128    -6.793    -0.314    -2.611    -3.778
  11      -2.617   -12.925    15.542     2.531     0.374    -0.043
  12       2.817   -13.433    10.616     0.403     0.587    -4.690
  13       9.467    -2.784    -6.683     0.546     1.818     2.593
  14       6.702     0.266    -6.968    -0.718    -0.308     1.297
  15       6.812    -1.138    -5.674     0.023    -3.167    -2.006
  16      -4.811   -10.249    15.060     2.367    -0.359    -0.900
  17      -2.635    -9.190    11.825     0.461    -1.780    -0.867
  18       1.612     1.166    -2.778     0.193     0.749     3.971
  19       3.498    10.674   -14.172     4.090     1.603    -5.834
  20       0.984     7.617    -8.601     3.537    -0.207     2.676
  21       6.248    -3.010    -3.238     0.950    -1.010    -2.660
  22      -2.995    -7.472    10.467     0.112     3.473    -0.486
  23      -0.399   -11.875    12.274     0.782    -0.837    -2.633
  24       3.621     6.994   -10.615     2.643    -0.227    -4.389
```

At Hg3, atom 3 of the table, the tensor's principal values are -88.74, -106.37 and 195.11 V/Å². As 1 V/Å² is 10²⁰ V/m², Vzz = 19.511×10²¹ V/m², and η = |-8.874 − (-10.637)|/19.511 = 0.09. Its coupling is C_Q = eQVzz/h = 0.02418 × (387) × (19.511) = 182.576 MHz.

| Site | Atoms | Vzz (10²¹ V/m²) | η |
| --- | --- | --- | --- |
| Hg1 | 1 | +19.462 ± 6.121 | 0.03 ± 0.06 |
| Hg2 | 1 | +19.475 ± 6.159 | 0.07 ± 0.03 |
| Hg3 | 1 | +19.511 ± 6.133 | 0.09 ± 0.07 |
| Hg4 | 1 | +19.154 ± 6.094 | 0.03 ± 0.03 |
| Fr1 | 1 | -1.193 ± 0.392 | 0.64 ± 0.01 |
| Fr2 | 1 | +1.166 ± 0.626 | 0.35 ± 0.47 |
| Fr3 | 1 | -0.875 ± 0.351 | 0.64 ± 0.31 |
| Fr4 | 1 | +1.889 ± 0.028 | 1.00 ± 0.51 |
| Fr5 | 1 | -1.311 ± 0.469 | 0.67 ± 0.20 |
| Fr6 | 1 | -1.390 ± 0.455 | 0.66 ± 0.32 |
| Fr7 | 1 | +1.649 ± 0.094 | 0.89 ± 0.15 |
| Fr8 | 1 | -1.183 ± 0.250 | 0.14 ± 0.47 |
| Fr9 | 1 | -1.142 ± 0.170 | 0.83 ± 0.17 |
| Fr10 | 1 | -1.379 ± 0.660 | 0.71 ± 0.18 |
| Fr11 | 1 | -1.252 ± 0.493 | 0.88 ± 0.02 |
| Fr12 | 1 | +1.671 ± 0.161 | 0.72 ± 0.24 |
| Fr13 | 1 | -1.013 ± 0.195 | 0.84 ± 0.30 |
| Fr14 | 1 | +0.872 ± 0.343 | 0.87 ± 0.44 |
| Fr15 | 1 | -1.221 ± 0.358 | 0.47 ± 0.22 |
| Fr16 | 1 | -0.674 ± 0.272 | 0.71 ± 0.21 |
| Fr17 | 1 | +0.938 ± 0.286 | 0.67 ± 0.10 |
| Fr18 | 1 | +0.612 ± 0.520 | 0.99 ± 0.66 |
| Fr19 | 1 | -1.499 ± 0.236 | 0.82 ± 0.11 |
| Fr20 | 1 | -0.870 ± 0.296 | 0.48 ± 0.11 |

| Site | Nucleus | C_Q (MHz) | Lines with no applied or hyperfine field (MHz) |
| --- | --- | --- | --- |
| Hg1 | ²⁰¹Hg | +182.1 ± 57.3 | 91.1 |
| Hg2 | ²⁰¹Hg | +182.2 ± 57.6 | 91.2 |
| Hg3 | ²⁰¹Hg | +182.6 ± 57.4 | 91.4 |
| Hg4 | ²⁰¹Hg | +179.2 ± 57.0 | 89.6 |

### Fr, a competing phase

Within 0.02 Å its space group is Im-3m, and its cell of 1 atom has these vectors in Å, which fix x, y and z: a₁ = (4.3107, 2.4888, 1.7525); a₂ = (-4.3107, 2.4888, 1.7525); a₃ = (0.0000, -4.9776, 1.7525). Each atom's number in VASP's tables for this cell (a supercell has its own), its site and its fractional coordinates are:

```
  1 Fr1   0.00000 0.00000 0.00000
```

| Site | Atoms in the cell | Neighbours (within 1.2 times either atom's nearest, as they are or scaled by covalent radii, with no atom but hydrogen between; a cation among anions lists only those) |
| --- | --- | --- |
| Fr1 | 1 | 8 Fr at 5.26–5.28 Å |

The main run is in r²SCAN, on a 10×10×10 mesh of k-points. Its settings, its last cycles and its gradients are:

```
ENCUT = 600
LASPH = True
EDIFF = 2e-07
ISMEAR = 0
SIGMA = 0.1
METAGGA = R2SCAN
LEFG = True

       N       E                     dE             d eps       ncg     rms          rms(c)
DAV:   6    -0.624060276960E+02   -0.22014E-04   -0.34686E-05  3048   0.464E-02    0.656E-03
DAV:   7    -0.624060298776E+02   -0.21816E-05   -0.77387E-06  3540   0.218E-02    0.577E-03
DAV:   8    -0.624060300386E+02   -0.16105E-06   -0.11865E-06  4536   0.555E-03
   1 F= -.62406030E+02 E0= -.62401581E+02  d E =-.889895E-02

Electric field gradients (V/A^2)
---------------------------------------------------------------------
 ion       V_xx      V_yy      V_zz      V_xy      V_xz      V_yz
---------------------------------------------------------------------
   1      -0.639    -0.639     1.278    -0.000    -0.000    -0.000
```

For an error bar it is repeated in LAK, on a 10×10×10 mesh of k-points. Its settings, its last cycles and its gradients are:

```
ENCUT = 600
LASPH = True
EDIFF = 2e-07
ISMEAR = 0
SIGMA = 0.1
METAGGA = LAK
LEFG = True

       N       E                     dE             d eps       ncg     rms          rms(c)
DAV:  10     0.566631710501E+02   -0.52493E-06   -0.64970E-07  3032   0.535E-03    0.174E-03
DAV:  11     0.566631707409E+02   -0.30918E-06   -0.20999E-07  3108   0.292E-03    0.784E-04
DAV:  12     0.566631706279E+02   -0.11299E-06   -0.17747E-07  2960   0.256E-03
   1 F= 0.56663171E+02 E0= 0.56667373E+02  d E =-.840385E-02

Electric field gradients (V/A^2)
---------------------------------------------------------------------
 ion       V_xx      V_yy      V_zz      V_xy      V_xz      V_yz
---------------------------------------------------------------------
   1      -0.497    -0.497     0.995     0.000    -0.000    -0.000
```

At Fr1, atom 1 of the table, the tensor's principal values are -0.64, -0.64 and 1.28 V/Å². As 1 V/Å² is 10²⁰ V/m², Vzz = 0.128×10²¹ V/m², and η = |-0.064 − (-0.064)|/0.128 = 0.00.

| Site | Atoms | Vzz (10²¹ V/m²) | η |
| --- | --- | --- | --- |
| Fr1 | 1 | +0.128 ± 0.028 | 0.00 ± <0.01 |

### FrHg2, a competing phase

Within 0.02 Å its space group is Cc, and its cell of 6 atoms has these vectors in Å, which fix x, y and z: a₁ = (5.6182, 0.0287, 0.0220); a₂ = (2.8273, 6.3230, 0.1037); a₃ = (2.8250, -0.4924, 6.3054). Each atom's number in VASP's tables for this cell (a supercell has its own), its site and its fractional coordinates are:

```
  1 Hg1   0.06958 0.09203 0.76455
  2 Hg2   0.93030 0.90711 0.23692
  3 Hg2   0.43134 0.73624 0.40652
  4 Hg1   0.56830 0.26542 0.59317
  5 Fr1   0.75035 0.68788 0.81104
  6 Fr1   0.25012 0.31132 0.18779
```

| Site | Atoms in the cell | Neighbours (within 1.2 times either atom's nearest, as they are or scaled by covalent radii, with no atom but hydrogen between; a cation among anions lists only those) |
| --- | --- | --- |
| Hg1 | 2 | 4 Hg at 3.08–3.27 Å; 6 Fr at 3.75–4.08 Å |
| Hg2 | 2 | 4 Hg at 3.08–3.27 Å; 6 Fr at 3.75–4.10 Å |
| Fr1 | 2 | 12 Hg at 3.75–4.10 Å; 4 Fr at 4.46–4.47 Å |

The main run is in r²SCAN, on a 9×7×7 mesh of k-points. Its settings, its last cycles and its gradients are:

```
ENCUT = 600
LASPH = True
EDIFF = 1.2e-06
ISMEAR = 0
SIGMA = 0.1
METAGGA = R2SCAN
LEFG = True

       N       E                     dE             d eps       ncg     rms          rms(c)
DAV:   8    -0.323503276416E+03   -0.21504E-05   -0.20701E-06 19552   0.120E-02    0.401E-03
DAV:   9    -0.323503277850E+03   -0.14339E-05   -0.82103E-07 17616   0.867E-03    0.265E-03
DAV:  10    -0.323503277492E+03    0.35768E-06   -0.34038E-07 17528   0.745E-03
   1 F= -.32350328E+03 E0= -.32349435E+03  d E =-.178647E-01

Electric field gradients (V/A^2)
---------------------------------------------------------------------
 ion       V_xx      V_yy      V_zz      V_xy      V_xz      V_yz
---------------------------------------------------------------------
   1     -71.664    89.775   -18.111    -1.818    -1.632     2.817
   2     -76.600    91.320   -14.720    -1.728    -1.586     3.285
   3     -75.187   -15.164    90.351    -2.236    -0.412    -5.982
   4     -71.180   -18.625    89.805    -2.104    -0.738    -5.756
   5     -23.460    10.380    13.080     3.106     3.521    14.134
   6     -23.260     9.601    13.659     3.128     3.521    13.983
```

For an error bar it is repeated in LAK, on a 9×7×7 mesh of k-points. Its settings, its last cycles and its gradients are:

```
ENCUT = 600
LASPH = True
EDIFF = 1.2e-06
ISMEAR = 0
SIGMA = 0.1
METAGGA = LAK
LEFG = True

       N       E                     dE             d eps       ncg     rms          rms(c)
DAV:   8     0.344372510964E+03   -0.44492E-05   -0.41507E-05 31704   0.445E-02    0.241E-02
DAV:   9     0.344372509037E+03   -0.19268E-05   -0.47620E-06 20736   0.269E-02    0.712E-03
DAV:  10     0.344372509270E+03    0.23303E-06   -0.11009E-06 17624   0.110E-02
   1 F= 0.34437251E+03 E0= 0.34438141E+03  d E =-.177969E-01

Electric field gradients (V/A^2)
---------------------------------------------------------------------
 ion       V_xx      V_yy      V_zz      V_xy      V_xz      V_yz
---------------------------------------------------------------------
   1     -56.908    68.589   -11.681    -1.804    -1.495    -9.065
   2     -61.004    69.854    -8.850    -1.645    -1.473    -8.610
   3     -59.833    -7.067    66.900    -1.995    -0.465   -15.281
   4     -56.662    -9.909    66.571    -1.866    -0.810   -15.056
   5     -18.221     7.569    10.652     3.814     3.901    14.518
   6     -17.894     6.983    10.911     3.724     4.023    14.369
```

At Hg2, atom 2 of the table, the tensor's principal values are -15.10, -75.96 and 91.06 V/Å². As 1 V/Å² is 10²⁰ V/m², Vzz = 9.106×10²¹ V/m², and η = |-1.510 − (-7.596)|/9.106 = 0.67. Its coupling is C_Q = eQVzz/h = 0.02418 × (387) × (9.106) = 85.215 MHz.

| Site | Atoms | Vzz (10²¹ V/m²) | η |
| --- | --- | --- | --- |
| Hg1 | 2 | +8.999 ± 2.047 | 0.59 ± 0.05 |
| Hg2 | 2 | +9.106 ± 2.070 | 0.67 ± 0.05 |
| Fr1 | 2 | +2.629 ± 0.200 | 0.81 ± 0.27 |

| Site | Nucleus | C_Q (MHz) | Lines with no applied or hyperfine field (MHz) |
| --- | --- | --- | --- |
| Hg1 | ²⁰¹Hg | +84.2 ± 19.2 | 44.5 |
| Hg2 | ²⁰¹Hg | +85.2 ± 19.4 | 45.7 |

### Pictures

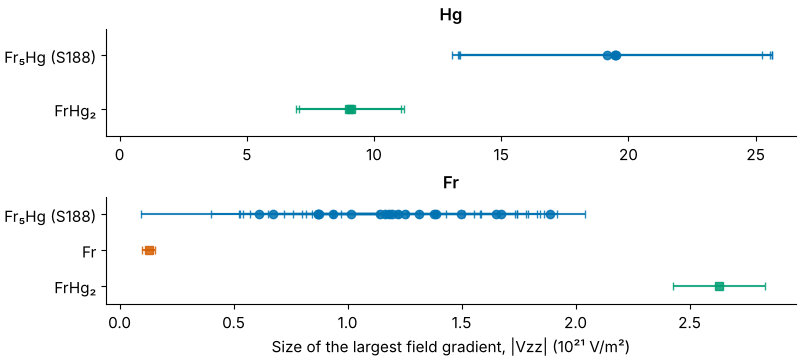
The size of the largest principal field gradient, |Vzz|, at each site of Fr5Hg (S188), as circles, and of its competing phases, as squares, in VASP's r²SCAN. A bar is the change to LAK. Each element has its own scale.


Each is the whole time from the start to the converged result. Like runs can differ several times over from one machine to another.

```
```

Further known sources of error: the PAW files or their frozen cores.

## Core-level photoemission of Fr5Hg, polymorph S188

A core electron's binding energy is the cost of taking it out, and has two parts. The first is the depth of its level in the ground state, which follows the electrostatic potential at the atom. The second is the energy that the other electrons gain as they screen the hole. The second's change between crystals can outweigh the first's, so both are calculated. What the hole adds to the depth is E(hole) − E(ground) + the level in that supercell + the images' correction, or in a metal less the Fermi level in place of that correction. Softer PAW files move the zero of all levels, so a supercell's level differs from that in the crystal's own cell.

The depths come from the crystal's own cell, in r²SCAN at a cutoff of 500 eV, on the structure that r²SCAN+rVV10 relaxed. They are repeated in LAK, a meta-GGA of another design, for an error bar. A level includes exchange and correlation, and feels the potential over its own shell, so its shifts differ from shell to shell, and from those of the electrostatic potential at the core. The holes are made one at a time in supercells, in the same functional at 450 eV with the atoms held, and with softer PAW files for the atoms that only screen. They are made on sites that are picked to differ in depth and in neighbours, and each other site takes the screening of the one that is most like it in both.

Every energy with a hole holds a constant of that atom's PAW file, so the sums below aren't binding energies, and only their differences between crystals or sites have meaning. Each crystal's energies are counted from its own valence top, or from its Fermi level if it has no gap. A spectrometer counts from the Fermi level, whose place in a gap depends on the sample, so a measurement would shift all of one insulator's lines together, and their spacings are the safer test. Spin–orbit partners, multiplets and satellites aren't calculated.

Polymorph S188 has the space group P1 and 24 atoms in its cell. Taken as metals: Fr5Hg, Fr, FrHg2.

For reference, Fr and FrHg2 are relaxed in the same way and put through the same calculation. They made up the lowest mixture of competing phases at 0 K in the learned potential of the structure search. DFT may favour another mixture, so a sample that split could hold other phases, with other spectra.

### Fr5Hg, polymorph S188

Within 0.02 Å its space group is P1, and its cell of 24 atoms has these vectors in Å, which fix x, y and z: a₁ = (5.2050, 0.0000, 0.0000); a₂ = (0.1662, 9.5891, 0.0000); a₃ = (2.1287, 2.8053, 45.0043). Each atom's number in VASP's tables for this cell (a supercell has its own), its site and its fractional coordinates are:

(This output is printed above, under “Field gradients at the nuclei of Fr5Hg, polymorph S188”.)

(This table is printed above, under “Field gradients at the nuclei of Fr5Hg, polymorph S188”.)

The ground state in r²SCAN, on a 7×4×1 mesh, where the Fermi level is at 1.2653 eV. Its core levels, by atom, are:

```
       N       E                     dE             d eps       ncg     rms          rms(c)
DAV:  12    -0.144710819460E+04   -0.31460E-05   -0.10964E-05  3704   0.106E-02
   1 F= -.14471082E+04 E0= -.14470490E+04  d E =-.118332E+00

the core state eigenenergies are
   1-  1s -83359.8931  2s -14815.0612  2p -12782.9163  3s  -3533.6763  3p  -2944.9523
       3d  -2327.5737  4s   -786.7724  4p   -592.7053  4d   -362.2264  4f   -106.5079
   2-  1s -83359.8902  2s -14815.0582  2p -12782.9133  3s  -3533.6734  3p  -2944.9493
       3d  -2327.5708  4s   -786.7696  4p   -592.7024  4d   -362.2235  4f   -106.5050
   3-  1s -83359.8927  2s -14815.0608  2p -12782.9159  3s  -3533.6759  3p  -2944.9518
       3d  -2327.5733  4s   -786.7720  4p   -592.7048  4d   -362.2259  4f   -106.5074
   4-  1s -83359.8954  2s -14815.0633  2p -12782.9184  3s  -3533.6783  3p  -2944.9542
       3d  -2327.5757  4s   -786.7743  4p   -592.7071  4d   -362.2282  4f   -106.5096
   5-  1s-101601.1737  2s -18631.6828  2p -15752.9642  3s  -4616.4763  3p  -3803.4503
       3d  -3040.7102  4s  -1128.2550  4p   -860.9998  4d   -571.8192  4f   -258.2406
       5s   -227.1318  5p   -147.8536  5d    -59.8959
   6-  1s-101601.7179  2s -18632.2293  2p -15753.5107  3s  -4617.0229  3p  -3803.9969
       3d  -3041.2569  4s  -1128.8017  4p   -861.5465  4d   -572.3660  4f   -258.7874
       5s   -227.6787  5p   -148.4007  5d    -60.4444
   7-  1s-101601.7161  2s -18632.2276  2p -15753.5091  3s  -4617.0213  3p  -3803.9953
       3d  -3041.2553  4s  -1128.8002  4p   -861.5451  4d   -572.3646  4f   -258.7859
       5s   -227.6776  5p   -148.3996  5d    -60.4435
   8-  1s-101601.7693  2s -18632.2809  2p -15753.5623  3s  -4617.0746  3p  -3804.0486
       3d  -3041.3086  4s  -1128.8535  4p   -861.5984  4d   -572.4179  4f   -258.8392
       5s   -227.7309  5p   -148.4531  5d    -60.4971
   9-  1s-101601.7271  2s -18632.2386  2p -15753.5201  3s  -4617.0322  3p  -3804.0062
       3d  -3041.2662  4s  -1128.8108  4p   -861.5557  4d   -572.3751  4f   -258.7965
       5s   -227.6877  5p   -148.4096  5d    -60.4532
  10-  1s-101601.7321  2s -18632.2436  2p -15753.5250  3s  -4617.0371  3p  -3804.0111
       3d  -3041.2711  4s  -1128.8157  4p   -861.5605  4d   -572.3799  4f   -258.8013
       5s   -227.6924  5p   -148.4142  5d    -60.4578
  11-  1s-101601.7719  2s -18632.2834  2p -15753.5649  3s  -4617.0771  3p  -3804.0511
       3d  -3041.3111  4s  -1128.8560  4p   -861.6009  4d   -572.4204  4f   -258.8417
       5s   -227.7334  5p   -148.4555  5d    -60.4995
  12-  1s-101601.7094  2s -18632.2209  2p -15753.5023  3s  -4617.0146  3p  -3803.9886
       3d  -3041.2486  4s  -1128.7934  4p   -861.5383  4d   -572.3578  4f   -258.7792
       5s   -227.6707  5p   -148.3928  5d    -60.4367
  13-  1s-101601.7344  2s -18632.2458  2p -15753.5272  3s  -4617.0393  3p  -3804.0133
       3d  -3041.2733  4s  -1128.8179  4p   -861.5627  4d   -572.3822  4f   -258.8035
       5s   -227.6946  5p   -148.4165  5d    -60.4600
  14-  1s-101601.7242  2s -18632.2357  2p -15753.5172  3s  -4617.0293  3p  -3804.0033
       3d  -3041.2633  4s  -1128.8080  4p   -861.5528  4d   -572.3723  4f   -258.7937
       5s   -227.6849  5p   -148.4068  5d    -60.4505
  15-  1s-101601.7218  2s -18632.2333  2p -15753.5147  3s  -4617.0268  3p  -3804.0008
       3d  -3041.2609  4s  -1128.8055  4p   -861.5503  4d   -572.3698  4f   -258.7912
       5s   -227.6824  5p   -148.4043  5d    -60.4480
  16-  1s-101601.7565  2s -18632.2682  2p -15753.5496  3s  -4617.0619  3p  -3804.0359
       3d  -3041.2959  4s  -1128.8410  4p   -861.5859  4d   -572.4054  4f   -258.8267
       5s   -227.7186  5p   -148.4409  5d    -60.4850
  17-  1s-101601.7075  2s -18632.2191  2p -15753.5005  3s  -4617.0127  3p  -3803.9867
       3d  -3041.2467  4s  -1128.7916  4p   -861.5365  4d   -572.3559  4f   -258.7773
       5s   -227.6689  5p   -148.3910  5d    -60.4348
  18-  1s-101601.7154  2s -18632.2269  2p -15753.5083  3s  -4617.0205  3p  -3803.9945
       3d  -3041.2545  4s  -1128.7993  4p   -861.5442  4d   -572.3636  4f   -258.7850
       5s   -227.6765  5p   -148.3985  5d    -60.4422
  19-  1s-101601.1759  2s -18631.6849  2p -15752.9663  3s  -4616.4784  3p  -3803.4524
       3d  -3040.7122  4s  -1128.2571  4p   -861.0019  4d   -571.8212  4f   -258.2426
       5s   -227.1338  5p   -147.8556  5d    -59.8978
  20-  1s-101601.1561  2s -18631.6652  2p -15752.9466  3s  -4616.4588  3p  -3803.4328
       3d  -3040.6926  4s  -1128.2378  4p   -860.9826  4d   -571.8020  4f   -258.2234
       5s   -227.1150  5p   -147.8369  5d    -59.8793
  21-  1s-101601.7218  2s -18632.2333  2p -15753.5147  3s  -4617.0270  3p  -3804.0010
       3d  -3041.2610  4s  -1128.8058  4p   -861.5506  4d   -572.3701  4f   -258.7915
       5s   -227.6829  5p   -148.4050  5d    -60.4487
  22-  1s-101601.7064  2s -18632.2180  2p -15753.4994  3s  -4617.0117  3p  -3803.9857
       3d  -3041.2457  4s  -1128.7905  4p   -861.5354  4d   -572.3549  4f   -258.7762
       5s   -227.6678  5p   -148.3899  5d    -60.4337
  23-  1s-101601.7656  2s -18632.2772  2p -15753.5586  3s  -4617.0707  3p  -3804.0447
       3d  -3041.3047  4s  -1128.8495  4p   -861.5943  4d   -572.4138  4f   -258.8352
       5s   -227.7266  5p   -148.4487  5d    -60.4925
  24-  1s-101601.1600  2s -18631.6690  2p -15752.9504  3s  -4616.4626  3p  -3803.4366
       3d  -3040.6964  4s  -1128.2414  4p   -860.9862  4d   -571.8056  4f   -258.2270
       5s   -227.1184  5p   -147.8402  5d    -59.8825
```

The ground state in LAK, on a 7×4×1 mesh, where the Fermi level is at 1.3136 eV. Its core levels, by atom, are:

```
       N       E                     dE             d eps       ncg     rms          rms(c)
DAV:  16     0.136400174883E+04   -0.45625E-05   -0.10808E-05  3584   0.102E-02
   1 F= 0.13640017E+04 E0= 0.13640585E+04  d E =-.113435E+00

the core state eigenenergies are
   1-  1s -83394.7902  2s -14837.2366  2p -12807.2807  3s  -3543.7585  3p  -2955.6212
       3d  -2339.6057  4s   -791.6534  4p   -597.5268  4d   -367.1131  4f   -110.7970
   2-  1s -83394.7891  2s -14837.2352  2p -12807.2794  3s  -3543.7569  3p  -2955.6197
       3d  -2339.6042  4s   -791.6516  4p   -597.5249  4d   -367.1112  4f   -110.7951
   3-  1s -83394.7905  2s -14837.2369  2p -12807.2810  3s  -3543.7587  3p  -2955.6215
       3d  -2339.6060  4s   -791.6536  4p   -597.5270  4d   -367.1133  4f   -110.7972
   4-  1s -83394.7931  2s -14837.2391  2p -12807.2833  3s  -3543.7606  3p  -2955.6233
       3d  -2339.6078  4s   -791.6549  4p   -597.5283  4d   -367.1145  4f   -110.7984
   5-  1s-101637.2715  2s -18656.4329  2p -15780.4796  3s  -4628.3696  3p  -3816.0695
       3d  -3054.7042  4s  -1134.2657  4p   -866.9215  4d   -577.9295  4f   -264.0445
       5s   -230.0612  5p   -150.4771  5d    -62.0758
   6-  1s-101637.6819  2s -18656.8430  2p -15780.8899  3s  -4628.7764  3p  -3816.4763
       3d  -3055.1115  4s  -1134.6680  4p   -867.3233  4d   -578.3310  4f   -264.4457
       5s   -230.4540  5p   -150.8680  5d    -62.4645
   7-  1s-101637.6835  2s -18656.8447  2p -15780.8915  3s  -4628.7782  3p  -3816.4781
       3d  -3055.1132  4s  -1134.6699  4p   -867.3253  4d   -578.3330  4f   -264.4477
       5s   -230.4562  5p   -150.8704  5d    -62.4669
   8-  1s-101637.7117  2s -18656.8729  2p -15780.9198  3s  -4628.8065  3p  -3816.5064
       3d  -3055.1415  4s  -1134.6984  4p   -867.3538  4d   -578.3615  4f   -264.4762
       5s   -230.4849  5p   -150.8991  5d    -62.4957
   9-  1s-101637.6882  2s -18656.8493  2p -15780.8962  3s  -4628.7826  3p  -3816.4825
       3d  -3055.1176  4s  -1134.6740  4p   -867.3293  4d   -578.3370  4f   -264.4517
       5s   -230.4598  5p   -150.8737  5d    -62.4702
  10-  1s-101637.6909  2s -18656.8519  2p -15780.8988  3s  -4628.7852  3p  -3816.4851
       3d  -3055.1203  4s  -1134.6766  4p   -867.3319  4d   -578.3395  4f   -264.4542
       5s   -230.4622  5p   -150.8761  5d    -62.4725
  11-  1s-101637.7156  2s -18656.8769  2p -15780.9238  3s  -4628.8105  3p  -3816.5104
       3d  -3055.1455  4s  -1134.7024  4p   -867.3578  4d   -578.3655  4f   -264.4802
       5s   -230.4889  5p   -150.9031  5d    -62.4997
  12-  1s-101637.6746  2s -18656.8358  2p -15780.8827  3s  -4628.7693  3p  -3816.4692
       3d  -3055.1043  4s  -1134.6611  4p   -867.3164  4d   -578.3241  4f   -264.4388
       5s   -230.4473  5p   -150.8614  5d    -62.4579
  13-  1s-101637.6973  2s -18656.8583  2p -15780.9052  3s  -4628.7916  3p  -3816.4915
       3d  -3055.1267  4s  -1134.6830  4p   -867.3383  4d   -578.3459  4f   -264.4607
       5s   -230.4687  5p   -150.8826  5d    -62.4790
  14-  1s-101637.6856  2s -18656.8466  2p -15780.8935  3s  -4628.7800  3p  -3816.4799
       3d  -3055.1150  4s  -1134.6714  4p   -867.3268  4d   -578.3344  4f   -264.4491
       5s   -230.4572  5p   -150.8712  5d    -62.4676
  15-  1s-101637.6838  2s -18656.8449  2p -15780.8918  3s  -4628.7783  3p  -3816.4781
       3d  -3055.1133  4s  -1134.6697  4p   -867.3250  4d   -578.3327  4f   -264.4474
       5s   -230.4555  5p   -150.8695  5d    -62.4659
  16-  1s-101637.7063  2s -18656.8676  2p -15780.9145  3s  -4628.8013  3p  -3816.5012
       3d  -3055.1363  4s  -1134.6933  4p   -867.3487  4d   -578.3564  4f   -264.4711
       5s   -230.4799  5p   -150.8941  5d    -62.4908
  17-  1s-101637.6743  2s -18656.8355  2p -15780.8824  3s  -4628.7690  3p  -3816.4689
       3d  -3055.1040  4s  -1134.6607  4p   -867.3161  4d   -578.3237  4f   -264.4385
       5s   -230.4469  5p   -150.8610  5d    -62.4575
  18-  1s-101637.6826  2s -18656.8437  2p -15780.8906  3s  -4628.7772  3p  -3816.4771
       3d  -3055.1122  4s  -1134.6688  4p   -867.3241  4d   -578.3317  4f   -264.4465
       5s   -230.4549  5p   -150.8689  5d    -62.4654
  19-  1s-101637.2750  2s -18656.4363  2p -15780.4830  3s  -4628.3730  3p  -3816.0729
       3d  -3054.7076  4s  -1134.2691  4p   -866.9249  4d   -577.9328  4f   -264.0478
       5s   -230.0645  5p   -150.4803  5d    -62.0790
  20-  1s-101637.2589  2s -18656.4203  2p -15780.4670  3s  -4628.3572  3p  -3816.0572
       3d  -3054.6919  4s  -1134.2538  4p   -866.9096  4d   -577.9176  4f   -264.0326
       5s   -230.0500  5p   -150.4660  5d    -62.0649
  21-  1s-101637.6867  2s -18656.8478  2p -15780.8947  3s  -4628.7812  3p  -3816.4811
       3d  -3055.1163  4s  -1134.6729  4p   -867.3282  4d   -578.3359  4f   -264.4506
       5s   -230.4590  5p   -150.8731  5d    -62.4696
  22-  1s-101637.6765  2s -18656.8377  2p -15780.8846  3s  -4628.7712  3p  -3816.4710
       3d  -3055.1062  4s  -1134.6628  4p   -867.3182  4d   -578.3258  4f   -264.4406
       5s   -230.4490  5p   -150.8631  5d    -62.4596
  23-  1s-101637.7089  2s -18656.8701  2p -15780.9170  3s  -4628.8036  3p  -3816.5035
       3d  -3055.1386  4s  -1134.6953  4p   -867.3507  4d   -578.3583  4f   -264.4730
       5s   -230.4814  5p   -150.8955  5d    -62.4920
  24-  1s-101637.2605  2s -18656.4220  2p -15780.4687  3s  -4628.3587  3p  -3816.0587
       3d  -3054.6934  4s  -1134.2551  4p   -866.9109  4d   -577.9188  4f   -264.0338
       5s   -230.0508  5p   -150.4668  5d    -62.0656
```

A level's depth is the Fermi level less its own energy:

| Site | Shell | Depth in r²SCAN (eV) | Depth in LAK (eV) |
| --- | --- | --- | --- |
| Hg1 | 4f | 107.773 | 112.111 |
| Hg2 | 4f | 107.770 | 112.109 |
| Hg3 | 4f | 107.773 | 112.111 |
| Hg4 | 4f | 107.775 | 112.112 |
| Fr1 | 4f | 259.506 | 265.358 |
| Fr2 | 4f | 260.053 | 265.759 |
| Fr3 | 4f | 260.051 | 265.761 |
| Fr4 | 4f | 260.105 | 265.790 |
| Fr5 | 4f | 260.062 | 265.765 |
| Fr6 | 4f | 260.067 | 265.768 |
| Fr7 | 4f | 260.107 | 265.794 |
| Fr8 | 4f | 260.045 | 265.752 |
| Fr9 | 4f | 260.069 | 265.774 |
| Fr10 | 4f | 260.059 | 265.763 |
| Fr11 | 4f | 260.057 | 265.761 |
| Fr12 | 4f | 260.092 | 265.785 |
| Fr13 | 4f | 260.043 | 265.752 |
| Fr14 | 4f | 260.050 | 265.760 |
| Fr15 | 4f | 259.508 | 265.361 |
| Fr16 | 4f | 259.489 | 265.346 |
| Fr17 | 4f | 260.057 | 265.764 |
| Fr18 | 4f | 260.042 | 265.754 |
| Fr19 | 4f | 260.101 | 265.787 |
| Fr20 | 4f | 259.492 | 265.347 |

Its holes are made in a supercell of 96 atoms, in which a hole's images lie at least 14.0 Å away. It has no gap, so the electron stays in the cell, at the Fermi level.

A hole in Hg1's 4f shell, on a 3×3×1 mesh. The settings with the hole are below, and then the last cycles without it and with it.

```
ENCUT = 450
LREAL = Auto
NBANDS = 504
ISMEAR = 0
SIGMA = 0.1
NELECT = 921.0
METAGGA = R2SCAN
ICORELEVEL = 2
CLNT = 1
CLN = 4
CLL = 3
CLZ = 1

       N       E                     dE             d eps       ncg     rms          rms(c)
DAV:  51    -0.578963001585E+04   -0.25291E-03   -0.19889E-03  6000   0.653E-02    0.405E-01
DAV:  52    -0.578963000971E+04    0.61434E-05   -0.92283E-04  4875   0.517E-02
   1 F= -.57896300E+04 E0= -.57893875E+04  d E =-.485091E+00
the core state eigenenergies are
   1-  1s -83359.9439  2s -14815.1241  2p -12782.9781  3s  -3533.7545  3p  -2945.0307
       3d  -2327.6505  4s   -786.8728  4p   -592.8079  4d   -362.3310  4f   -106.6147

       N       E                     dE             d eps       ncg     rms          rms(c)
DAV:  18    -0.618501695113E+04    0.17481E-03   -0.16268E-03  5415   0.492E-02    0.121E-01
DAV:  19    -0.618501700649E+04   -0.55353E-04   -0.39472E-04  3945   0.231E-02
   1 F= -.61850170E+04 E0= -.61847733E+04  d E =-.487437E+00
```

VASP's list of core levels for the supercell without the hole has it at -106.6147 eV, and that run has its Fermi level at 1.1385 eV. So the hole adds (-6184.773) − (-5789.387) + (-106.615) − (1.138) = -503.139 eV to the level's depth.

The hole in Hg4 gave nothing, since the electrons didn't settle.

A hole in Fr11's 4f shell, on a 3×3×1 mesh. The settings with the hole are below, and then the last cycles without it and with it.

```
ENCUT = 450
LREAL = Auto
NBANDS = 500
ISMEAR = 0
SIGMA = 0.1
METAGGA = R2SCAN
ICORELEVEL = 2
CLNT = 2
CLN = 4
CLL = 3
CLZ = 1
NELECT = 913.0

       N       E                     dE             d eps       ncg     rms          rms(c)
DAV:  20    -0.578972700631E+04   -0.11082E-03   -0.12801E-03  4920   0.338E-02    0.146E-01
DAV:  21    -0.578972698560E+04    0.20712E-04   -0.10685E-04  3480   0.110E-02
   1 F= -.57897270E+04 E0= -.57894845E+04  d E =-.484918E+00
the core state eigenenergies are
  17-  1s-101601.8604  2s -18632.3718  2p -15753.6532  3s  -4617.1652  3p  -3804.1392
       3d  -3041.3993  4s  -1128.9437  4p   -861.6885  4d   -572.5080  4f   -258.9293
       5s   -227.8202  5p   -148.5421  5d    -60.5855

       N       E                     dE             d eps       ncg     rms          rms(c)
DAV:  14    -0.580522520078E+04   -0.24307E-03   -0.12550E-03  5385   0.382E-02    0.401E-01
DAV:  15    -0.580522525913E+04   -0.58350E-04   -0.94834E-05  3300   0.116E-02
   1 F= -.58052253E+04 E0= -.58049858E+04  d E =-.478932E+00
```

VASP's list of core levels for the supercell without the hole has it at -258.9293 eV, and that run has its Fermi level at 1.1296 eV. So the hole adds (-5804.986) − (-5789.485) + (-258.929) − (1.130) = -275.560 eV to the level's depth.

A hole in Fr16's 4f shell, on a 3×3×1 mesh. The settings with the hole are below, and then the last cycles without it and with it.

```
ENCUT = 450
LREAL = Auto
NBANDS = 500
ISMEAR = 0
SIGMA = 0.1
METAGGA = R2SCAN
ICORELEVEL = 2
CLNT = 2
CLN = 4
CLL = 3
CLZ = 1
NELECT = 913.0

       N       E                     dE             d eps       ncg     rms          rms(c)
DAV:  20    -0.578972700620E+04   -0.11157E-03   -0.12843E-03  4920   0.338E-02    0.146E-01
DAV:  21    -0.578972698531E+04    0.20888E-04   -0.10770E-04  3495   0.110E-02
   1 F= -.57897270E+04 E0= -.57894845E+04  d E =-.484917E+00
the core state eigenenergies are
  17-  1s-101601.2906  2s -18631.7996  2p -15753.0811  3s  -4616.5932  3p  -3803.5672
       3d  -3040.8270  4s  -1128.3720  4p   -861.1168  4d   -571.9362  4f   -258.3576
       5s   -227.2490  5p   -147.9708  5d    -60.0131

       N       E                     dE             d eps       ncg     rms          rms(c)
DAV:  16    -0.580575967707E+04   -0.53327E-02   -0.22696E-03  5430   0.413E-02    0.168E+00
DAV:  17    -0.580575965317E+04    0.23898E-04   -0.11071E-04  3510   0.113E-02
   1 F= -.58057597E+04 E0= -.58055181E+04  d E =-.483159E+00
```

VASP's list of core levels for the supercell without the hole has it at -258.3576 eV, and that run has its Fermi level at 1.1296 eV. So the hole adds (-5805.518) − (-5789.485) + (-258.358) − (1.130) = -275.521 eV to the level's depth.

| Site | Depth (eV) | Hole taken from | What it adds (eV) | Sum (eV) |
| --- | --- | --- | --- | --- |
| Hg1 | 107.773 | Hg1 | -503.139 | -395.366 |
| Hg2 | 107.770 | Hg1 | -503.139 | -395.369 |
| Hg3 | 107.773 | Hg1 | -503.139 | -395.366 |
| Hg4 | 107.775 | Hg1 | -503.139 | -395.364 |
| Fr1 | 259.506 | Fr16 | -275.521 | -16.015 |
| Fr2 | 260.053 | Fr11 | -275.560 | -15.507 |
| Fr3 | 260.051 | Fr11 | -275.560 | -15.509 |
| Fr4 | 260.105 | Fr11 | -275.560 | -15.456 |
| Fr5 | 260.062 | Fr11 | -275.560 | -15.498 |
| Fr6 | 260.067 | Fr11 | -275.560 | -15.494 |
| Fr7 | 260.107 | Fr11 | -275.560 | -15.453 |
| Fr8 | 260.045 | Fr11 | -275.560 | -15.516 |
| Fr9 | 260.069 | Fr11 | -275.560 | -15.491 |
| Fr10 | 260.059 | Fr11 | -275.560 | -15.501 |
| Fr11 | 260.057 | Fr11 | -275.560 | -15.504 |
| Fr12 | 260.092 | Fr11 | -275.560 | -15.468 |
| Fr13 | 260.043 | Fr11 | -275.560 | -15.518 |
| Fr14 | 260.050 | Fr11 | -275.560 | -15.510 |
| Fr15 | 259.508 | Fr16 | -275.521 | -16.013 |
| Fr16 | 259.489 | Fr16 | -275.521 | -16.032 |
| Fr17 | 260.057 | Fr11 | -275.560 | -15.503 |
| Fr18 | 260.042 | Fr11 | -275.560 | -15.519 |
| Fr19 | 260.101 | Fr11 | -275.560 | -15.460 |
| Fr20 | 259.492 | Fr16 | -275.521 | -16.028 |

### Fr, a competing phase

Within 0.02 Å its space group is Im-3m, and its cell of 1 atom has these vectors in Å, which fix x, y and z: a₁ = (4.3107, 2.4888, 1.7525); a₂ = (-4.3107, 2.4888, 1.7525); a₃ = (0.0000, -4.9776, 1.7525). Each atom's number in VASP's tables for this cell (a supercell has its own), its site and its fractional coordinates are:

```
  1 Fr1   0.00000 0.00000 0.00000
```

| Site | Atoms in the cell | Neighbours (within 1.2 times either atom's nearest, as they are or scaled by covalent radii, with no atom but hydrogen between; a cation among anions lists only those) |
| --- | --- | --- |
| Fr1 | 1 | 8 Fr at 5.26–5.28 Å |

The ground state in r²SCAN, on a 8×8×8 mesh, where the Fermi level is at 0.9475 eV. Its core levels, by atom, are:

```
       N       E                     dE             d eps       ncg     rms          rms(c)
DAV:   8    -0.624055876439E+02   -0.19177E-06   -0.10408E-06  2524   0.466E-03
   1 F= -.62405588E+02 E0= -.62400697E+02  d E =-.978087E-02

the core state eigenenergies are
   1-  1s-101602.0361  2s -18632.5476  2p -15753.8290  3s  -4617.3411  3p  -3804.3151
       3d  -3041.5752  4s  -1129.1198  4p   -861.8647  4d   -572.6841  4f   -259.1055
       5s   -227.9968  5p   -148.7187  5d    -60.7624
```

The ground state in LAK, on a 8×8×8 mesh, where the Fermi level is at 0.9428 eV. Its core levels, by atom, are:

```
       N       E                     dE             d eps       ncg     rms          rms(c)
DAV:  12     0.566665202830E+02    0.29384E-08   -0.12823E-07  1664   0.199E-03
   1 F= 0.56666520E+02 E0= 0.56671333E+02  d E =-.962445E-02

the core state eigenenergies are
   1-  1s-101638.0480  2s -18657.2089  2p -15781.2558  3s  -4629.1422  3p  -3816.8421
       3d  -3055.4773  4s  -1135.0336  4p   -867.6889  4d   -578.6965  4f   -264.8113
       5s   -230.8193  5p   -151.2332  5d    -62.8295
```

A level's depth is the Fermi level less its own energy:

| Site | Shell | Depth in r²SCAN (eV) | Depth in LAK (eV) |
| --- | --- | --- | --- |
| Fr1 | 4f | 260.053 | 265.754 |

Its holes are made in a supercell of 27 atoms, in which a hole's images lie at least 15.8 Å away. It has no gap, so the electron stays in the cell, at the Fermi level.

A hole in Fr1's 4f shell, on a 3×3×3 mesh. The settings with the hole are below, and then the last cycles without it and with it.

```
ENCUT = 450
LREAL = Auto
NBANDS = 134
ISMEAR = 0
SIGMA = 0.1
METAGGA = R2SCAN
ICORELEVEL = 2
CLNT = 1
CLN = 4
CLL = 3
CLZ = 1
NELECT = 244.0

       N       E                     dE             d eps       ncg     rms          rms(c)
DAV:   8    -0.168511063529E+04   -0.94537E-04   -0.23170E-04  2016   0.461E-02    0.179E-02
DAV:   9    -0.168511062774E+04    0.75518E-05   -0.12663E-05  1728   0.119E-02
   1 F= -.16851106E+04 E0= -.16850415E+04  d E =-.138292E+00
the core state eigenenergies are
   1-  1s-101602.0356  2s -18632.5472  2p -15753.8286  3s  -4617.3408  3p  -3804.3148
       3d  -3041.5749  4s  -1129.1196  4p   -861.8645  4d   -572.6840  4f   -259.1053
       5s   -227.9968  5p   -148.7187  5d    -60.7625

       N       E                     dE             d eps       ncg     rms          rms(c)
DAV:  14    -0.170058938912E+04   -0.10123E-03   -0.12955E-03  2952   0.546E-02    0.113E-01
DAV:  15    -0.170058941591E+04   -0.26799E-04   -0.10719E-04  2088   0.196E-02
   1 F= -.17005894E+04 E0= -.17005142E+04  d E =-.150390E+00
```

VASP's list of core levels for the supercell without the hole has it at -259.1053 eV, and that run has its Fermi level at 0.9539 eV. So the hole adds (-1700.514) − (-1685.041) + (-259.105) − (0.954) = -275.532 eV to the level's depth.

| Site | Depth (eV) | Hole taken from | What it adds (eV) | Sum (eV) |
| --- | --- | --- | --- | --- |
| Fr1 | 260.053 | Fr1 | -275.532 | -15.479 |

### FrHg2, a competing phase

Within 0.02 Å its space group is Cc, and its cell of 6 atoms has these vectors in Å, which fix x, y and z: a₁ = (5.6182, 0.0287, 0.0220); a₂ = (2.8273, 6.3230, 0.1037); a₃ = (2.8250, -0.4924, 6.3054). Each atom's number in VASP's tables for this cell (a supercell has its own), its site and its fractional coordinates are:

```
  1 Hg1   0.06958 0.09203 0.76455
  2 Hg2   0.93030 0.90711 0.23692
  3 Hg2   0.43134 0.73624 0.40652
  4 Hg1   0.56830 0.26542 0.59317
  5 Fr1   0.75035 0.68788 0.81104
  6 Fr1   0.25012 0.31132 0.18779
```

(This table is printed above, under “Field gradients at the nuclei of Fr5Hg, polymorph S188”.)

The ground state in r²SCAN, on a 7×5×5 mesh, where the Fermi level is at 4.0349 eV. Its core levels, by atom, are:

```
       N       E                     dE             d eps       ncg     rms          rms(c)
DAV:   9    -0.323486280093E+03   -0.44711E-06   -0.57462E-07  6880   0.892E-03
   1 F= -.32348628E+03 E0= -.32347866E+03  d E =-.152499E-01

the core state eigenenergies are
   1-  1s -83357.1017  2s -14812.2672  2p -12780.1224  3s  -3530.8819  3p  -2942.1579
       3d  -2324.7792  4s   -783.9782  4p   -589.9110  4d   -359.4321  4f   -103.7136
   2-  1s -83357.1005  2s -14812.2661  2p -12780.1213  3s  -3530.8809  3p  -2942.1568
       3d  -2324.7781  4s   -783.9772  4p   -589.9100  4d   -359.4310  4f   -103.7126
   3-  1s -83357.1016  2s -14812.2673  2p -12780.1224  3s  -3530.8821  3p  -2942.1580
       3d  -2324.7793  4s   -783.9784  4p   -589.9112  4d   -359.4323  4f   -103.7138
   4-  1s -83357.1026  2s -14812.2681  2p -12780.1233  3s  -3530.8828  3p  -2942.1588
       3d  -2324.7801  4s   -783.9791  4p   -589.9119  4d   -359.4330  4f   -103.7145
   5-  1s-101597.9679  2s -18628.4776  2p -15749.7588  3s  -4613.2739  3p  -3800.2480
       3d  -3037.5075  4s  -1125.0568  4p   -857.8020  4d   -568.6217  4f   -255.0433
       5s   -223.9411  5p   -144.6645  5d    -56.7097
   6-  1s-101597.9688  2s -18628.4785  2p -15749.7598  3s  -4613.2748  3p  -3800.2489
       3d  -3037.5084  4s  -1125.0577  4p   -857.8029  4d   -568.6226  4f   -255.0442
       5s   -223.9420  5p   -144.6654  5d    -56.7105
```

The ground state in LAK, on a 7×5×5 mesh, where the Fermi level is at 4.4948 eV. Its core levels, by atom, are:

```
       N       E                     dE             d eps       ncg     rms          rms(c)
DAV:  10     0.344390878442E+03    0.26245E-06   -0.96237E-07  6984   0.101E-02
   1 F= 0.34439088E+03 E0= 0.34439839E+03  d E =-.150189E-01

the core state eigenenergies are
   1-  1s -83391.6096  2s -14834.0542  2p -12804.0984  3s  -3540.5756  3p  -2952.4384
       3d  -2336.4228  4s   -788.4702  4p   -594.3435  4d   -363.9298  4f   -107.6136
   2-  1s -83391.6087  2s -14834.0533  2p -12804.0975  3s  -3540.5748  3p  -2952.4375
       3d  -2336.4219  4s   -788.4694  4p   -594.3428  4d   -363.9290  4f   -107.6129
   3-  1s -83391.6096  2s -14834.0543  2p -12804.0985  3s  -3540.5759  3p  -2952.4386
       3d  -2336.4230  4s   -788.4706  4p   -594.3440  4d   -363.9302  4f   -107.6141
   4-  1s -83391.6104  2s -14834.0550  2p -12804.0992  3s  -3540.5765  3p  -2952.4392
       3d  -2336.4236  4s   -788.4711  4p   -594.3444  4d   -363.9306  4f   -107.6145
   5-  1s-101633.7909  2s -18652.9552  2p -15777.0016  3s  -4624.8978  3p  -3812.5979
       3d  -3051.2319  4s  -1130.8024  4p   -863.4592  4d   -574.4677  4f   -260.5831
       5s   -226.6143  5p   -147.0337  5d    -58.6388
   6-  1s-101633.7918  2s -18652.9560  2p -15777.0024  3s  -4624.8986  3p  -3812.5988
       3d  -3051.2327  4s  -1130.8032  4p   -863.4600  4d   -574.4685  4f   -260.5839
       5s   -226.6151  5p   -147.0345  5d    -58.6395
```

A level's depth is the Fermi level less its own energy:

| Site | Shell | Depth in r²SCAN (eV) | Depth in LAK (eV) |
| --- | --- | --- | --- |
| Hg1 | 4f | 107.749 | 112.109 |
| Hg2 | 4f | 107.748 | 112.108 |
| Fr1 | 4f | 259.079 | 265.078 |

Its holes are made in a supercell of 36 atoms, in which a hole's images lie at least 10.8 Å away. It has no gap, so the electron stays in the cell, at the Fermi level.

A hole in Hg2's 4f shell, on a 4×4×3 mesh. The settings with the hole are below, and then the last cycles without it and with it.

```
ENCUT = 450
LREAL = Auto
NBANDS = 219
ISMEAR = 0
SIGMA = 0.1
NELECT = 405.0
METAGGA = R2SCAN
ICORELEVEL = 2
CLNT = 1
CLN = 4
CLL = 3
CLZ = 1

       N       E                     dE             d eps       ncg     rms          rms(c)
DAV:   6    -0.194289848308E+04   -0.24492E-03   -0.88815E-04 13880   0.743E-02    0.534E-02
DAV:   7    -0.194289851605E+04   -0.32972E-04   -0.54689E-05  7040   0.398E-02
   1 F= -.19428985E+04 E0= -.19428438E+04  d E =-.109507E+00
the core state eigenenergies are
   1-  1s -83358.3193  2s -14813.4978  2p -12781.3518  3s  -3532.1300  3p  -2943.4063
       3d  -2326.0256  4s   -785.2516  4p   -591.1871  4d   -360.7104  4f   -104.9945

       N       E                     dE             d eps       ncg     rms          rms(c)
DAV:  14    -0.233828781286E+04   -0.56958E-04   -0.11138E-04  8136   0.411E-02    0.672E-02
DAV:  15    -0.233828783866E+04   -0.25805E-04   -0.67455E-05  7328   0.263E-02
   1 F= -.23382878E+04 E0= -.23382342E+04  d E =-.107225E+00
```

VASP's list of core levels for the supercell without the hole has it at -104.9945 eV, and that run has its Fermi level at 2.7289 eV. So the hole adds (-2338.234) − (-1942.844) + (-104.995) − (2.729) = -503.114 eV to the level's depth.

A hole in Fr1's 4f shell, on a 4×4×3 mesh. The settings with the hole are below, and then the last cycles without it and with it.

```
ENCUT = 450
LREAL = Auto
NBANDS = 215
ISMEAR = 0
SIGMA = 0.1
METAGGA = R2SCAN
ICORELEVEL = 2
CLNT = 2
CLN = 4
CLL = 3
CLZ = 1
NELECT = 397.0

       N       E                     dE             d eps       ncg     rms          rms(c)
DAV:   7    -0.194299514499E+04   -0.36519E-04   -0.42345E-05  6576   0.195E-02    0.182E-02
DAV:   8    -0.194299514903E+04   -0.40383E-05   -0.12242E-05  6008   0.891E-03
   1 F= -.19429951E+04 E0= -.19429404E+04  d E =-.109493E+00
the core state eigenenergies are
  25-  1s-101599.3477  2s -18629.8574  2p -15751.1386  3s  -4614.6537  3p  -3801.6278
       3d  -3038.8873  4s  -1126.4367  4p   -859.1819  4d   -570.0016  4f   -256.4231
       5s   -225.3210  5p   -146.0444  5d    -58.0895

       N       E                     dE             d eps       ncg     rms          rms(c)
DAV:  29    -0.195941197408E+04    0.16782E-03   -0.22459E-04  8120   0.411E-02    0.265E-01
DAV:  30    -0.195941195213E+04    0.21944E-04   -0.92038E-05  7848   0.185E-02
   1 F= -.19594120E+04 E0= -.19593556E+04  d E =-.112686E+00
```

VASP's list of core levels for the supercell without the hole has it at -256.4231 eV, and that run has its Fermi level at 2.6713 eV. So the hole adds (-1959.356) − (-1942.940) + (-256.423) − (2.671) = -275.510 eV to the level's depth.

| Site | Depth (eV) | Hole taken from | What it adds (eV) | Sum (eV) |
| --- | --- | --- | --- | --- |
| Hg1 | 107.749 | Hg2 | -503.114 | -395.365 |
| Hg2 | 107.748 | Hg2 | -503.114 | -395.366 |
| Fr1 | 259.079 | Fr1 | -275.510 | -16.431 |

### Shifts

The mean of Hg's sums in FrHg2, weighted by atoms, is -395.365 eV. So Hg1's line lies at -395.366 − (-395.365) = +0.00 eV from it. The column without the hole is the same difference of the depths alone, and the error bar is how much that changes in LAK.

| Element | Reference | Mean of its sums (eV) |
| --- | --- | --- |
| Hg | FrHg2 | -395.365 |
| Fr | Fr | -15.479 |

| Line | Phase | Site | Atoms | Reference | Shift (eV) | That shell's level, without the hole (eV) | Own hole |
| --- | --- | --- | --- | --- | --- | --- | --- |
| Hg 4f | S188 | Hg1 | 1 | FrHg2 | +0.00 ± 0.02 | +0.02 | yes |
| Hg 4f | S188 | Hg2 | 1 | FrHg2 | +0.00 ± 0.02 | +0.02 | no |
| Hg 4f | S188 | Hg3 | 1 | FrHg2 | +0.00 ± 0.02 | +0.02 | no |
| Hg 4f | S188 | Hg4 | 1 | FrHg2 | +0.00 ± 0.02 | +0.03 | no |
| Hg 4f | FrHg2 | Hg1 | 2 | FrHg2 | +0.00 ± <0.01 | +0.00 | no |
| Hg 4f | FrHg2 | Hg2 | 2 | FrHg2 | +0.00 ± <0.01 | +0.00 | yes |
| Fr 4f | S188 | Fr1 | 1 | Fr | -0.54 ± 0.15 | -0.55 | no |
| Fr 4f | S188 | Fr2 | 1 | Fr | -0.03 ± 0.01 | +0.00 | no |
| Fr 4f | S188 | Fr3 | 1 | Fr | -0.03 ± 0.01 | +0.00 | no |
| Fr 4f | S188 | Fr4 | 1 | Fr | +0.02 ± 0.02 | +0.05 | no |
| Fr 4f | S188 | Fr5 | 1 | Fr | -0.02 ± <0.01 | +0.01 | no |
| Fr 4f | S188 | Fr6 | 1 | Fr | -0.01 ± <0.01 | +0.01 | no |
| Fr 4f | S188 | Fr7 | 1 | Fr | +0.03 ± 0.01 | +0.05 | no |
| Fr 4f | S188 | Fr8 | 1 | Fr | -0.04 ± 0.01 | -0.01 | no |
| Fr 4f | S188 | Fr9 | 1 | Fr | -0.01 ± <0.01 | +0.02 | no |
| Fr 4f | S188 | Fr10 | 1 | Fr | -0.02 ± <0.01 | +0.01 | no |
| Fr 4f | S188 | Fr11 | 1 | Fr | -0.02 ± <0.01 | +0.00 | yes |
| Fr 4f | S188 | Fr12 | 1 | Fr | +0.01 ± 0.01 | +0.04 | no |
| Fr 4f | S188 | Fr13 | 1 | Fr | -0.04 ± 0.01 | -0.01 | no |
| Fr 4f | S188 | Fr14 | 1 | Fr | -0.03 ± 0.01 | +0.00 | no |
| Fr 4f | S188 | Fr15 | 1 | Fr | -0.53 ± 0.15 | -0.55 | no |
| Fr 4f | S188 | Fr16 | 1 | Fr | -0.55 ± 0.16 | -0.56 | yes |
| Fr 4f | S188 | Fr17 | 1 | Fr | -0.02 ± 0.01 | +0.00 | no |
| Fr 4f | S188 | Fr18 | 1 | Fr | -0.04 ± 0.01 | -0.01 | no |
| Fr 4f | S188 | Fr19 | 1 | Fr | +0.02 ± 0.02 | +0.05 | no |
| Fr 4f | S188 | Fr20 | 1 | Fr | -0.55 ± 0.15 | -0.56 | no |
| Fr 4f | FrHg2 | Fr1 | 2 | Fr | -0.95 ± 0.30 | -0.97 | yes |

The spacing of two elements' lines needs no valence top, and no correction for images while both holes stay compact, so its change from a competing phase is the surer mark. Its error bar is how much the same change, taken from the depths alone, differs in LAK.

| Lines | Phase | Competing phase | Difference of the mean sums (eV) | The same in the competing phase (eV) | Change (eV) |
| --- | --- | --- | --- | --- | --- |
| Fr 4f − Hg 4f | S188 | FrHg2 | 379.766 | 378.934 | +0.83 ± 0.24 |

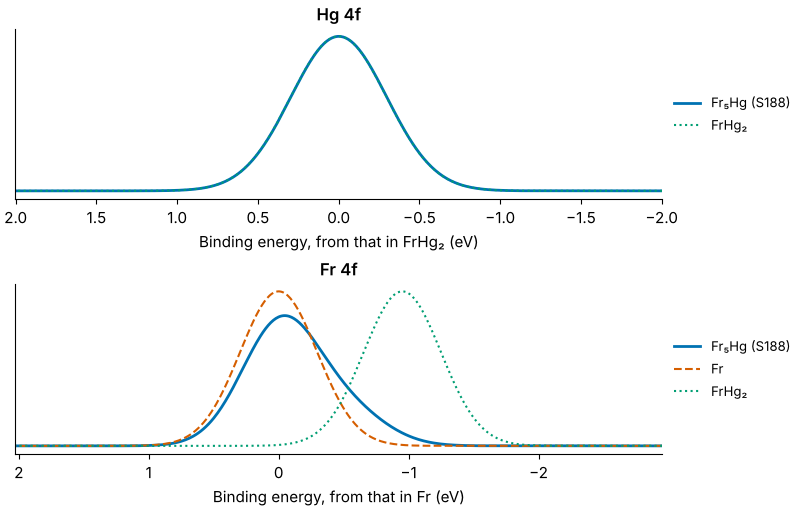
The core-level photoemission lines of Fr5Hg (S188) and of its competing phases, with a core hole, in r²SCAN. Each crystal's energies are counted from its own valence top, or Fermi level if it has no gap, so unless both are metals, an offset between two crystals' lines includes the difference between those zeros. Each panel's zero is the mean line of the phase that its axis names. Lines are drawn 0.7 eV wide, without spin–orbit partners or satellites.


Each is the whole time from the start to the converged result. Like runs can differ several times over from one machine to another.

```
```

## Valence photoemission of Fr5Hg, polymorph S188

An X-ray ejects a valence electron from close to a nucleus, where its orbital is much as in the free atom. So the spectrum is the density of filled states, with each element's s, p, d and f parts weighted by that atomic shell's cross-section: I(E) = Σ (σ/s) × D(E), with s the share that is explained below. The weights fall at different rates as the photons harden, so two photon energies tell the orbitals apart.

The states are from r²SCAN, at a cutoff of 500 eV, on the structure that r²SCAN+rVV10 relaxed, and are repeated in LAK, a meta-GGA of another design, for an error bar. Their energies are Kohn–Sham levels, which put localised bands at too small a binding energy. Spin–orbit splitting, satellites, lifetimes and the angle of emission are left out. Spectra are broadened to 0.6 eV at half height.

A cross-section is for a whole electron, while D(E) counts only the part of each state that lies inside the atoms' spheres. So each cross-section is divided by the share of the free atom's orbital that lies inside the same sphere. That is rough where the share is small, as for a cation's empty outer shells.

Nothing bound by more than 34 eV is shown.

Polymorph S188 has the space group P1 and 24 atoms in its cell. Taken as metals: Fr5Hg, Fr, FrHg2.

For reference, Fr and FrHg2 are relaxed in the same way and put through the same calculation. They made up the lowest mixture of competing phases at 0 K in the learned potential of the structure search. DFT may favour another mixture, so a sample that split could hold other phases, with other spectra.

The cross-sections are calculated for free atoms in their ground configurations, in the Hartree–Fock–Slater model, without relativity. For each electron of a shell l they are σ = (4π²αω/3)[l R(l − 1)² + (l + 1) R(l + 1)²]/(2l + 1), with R the radial dipole integral to the continuum. Each orbital is given the cross-section of the element's outermost shell of that kind. Where the filled s or p shell beneath is in the valence too, states within 6 eV of that deep band's peak are given the deep shell's cross-section instead. A d or f part with no such shell in the valence is mostly the neighbours' tails, and gets no weight.

| Shell | Level in the free atom (eV) | Barns per electron at 1.5 keV | Barns per electron at 6 keV | Radius set for the sphere (Å) | Share inside it |
| --- | --- | --- | --- | --- | --- |
| Hg 6s | -7.7 | 355 | 27.6 | 1.32 | 0.361 |
| Hg 6p | -3.6 | 130 | 9.32 | 1.32 | 0.107 |
| Hg 5d | -17.3 | 2990 | 113 | 1.32 | 0.955 |
| Fr 7s | -3.4 | 74.7 | 5.8 | 1.45 | 0.0334 |
| Fr 6s | -26.6 | 1090 | 85.3 | 1.45 | 0.9 |
| Fr 7p | -2.3 | 33.4 | 2.51 | 1.45 | 0.0176 |
| Fr 6p | -15.8 | 890 | 66.8 | 1.45 | 0.789 |
| Fr 6d | -2.4 | 253 | 11.3 | 1.45 | 0.214 |

### Fr5Hg, polymorph S188

In r²SCAN, on a 7×4×1 mesh, the Fermi level is at 1.2653 eV. The settings and the last cycles are below, and then, as a sample of VASP's projections, those of the highest filled band at the first k-point. The atoms are 4 Hg, 20 Fr, in that order.

```
ENCUT = 500
ISMEAR = 0
SIGMA = 0.1
METAGGA = R2SCAN
LORBIT = 1
RWIGS = 1.32 1.45

       N       E                     dE             d eps       ncg     rms          rms(c)
DAV:  11    -0.144710819147E+04   -0.37535E-04   -0.10967E-04  3944   0.326E-02    0.139E-02
DAV:  12    -0.144710819353E+04   -0.20651E-05   -0.10070E-05  3080   0.156E-02
   1 F= -.14471082E+04 E0= -.14470490E+04  d E =-.118334E+00

band   132 # energy    1.26515860 # occ.  1.00190093
ion      s     py     pz     px    dxy    dyz    dz2    dxz  x2-y2  fy3x2   fxyz   fyz2    fz3   fxz2   fzx2    fx3    tot
    1  0.000  0.000  0.000  0.000  0.000  0.000  0.000  0.000  0.000  0.000  0.000  0.000  0.000  0.000  0.000  0.000  0.000
    2  0.000  0.000  0.000  0.000  0.000  0.000  0.000  0.000  0.000  0.000  0.000  0.000  0.000  0.000  0.000  0.000  0.000
    3  0.000  0.000  0.000  0.000  0.000  0.000  0.000  0.000  0.000  0.000  0.000  0.000  0.000  0.000  0.000  0.000  0.000
    4  0.000  0.000  0.000  0.000  0.000  0.000  0.000  0.000  0.000  0.000  0.000  0.000  0.000  0.000  0.000  0.000  0.000
    5  0.000  0.000  0.000  0.000  0.000  0.000  0.000  0.000  0.000  0.000  0.000  0.000  0.000  0.000  0.000  0.000  0.000
    6  0.004  0.001  0.000  0.000  0.000  0.000  0.000  0.000  0.002  0.000  0.000  0.000  0.000  0.000  0.000  0.000  0.008
    7  0.001  0.000  0.000  0.000  0.000  0.001  0.000  0.000  0.000  0.000  0.000  0.000  0.000  0.000  0.000  0.000  0.002
    8  0.000  0.000  0.000  0.000  0.000  0.000  0.000  0.000  0.000  0.000  0.000  0.000  0.000  0.000  0.000  0.000  0.000
    9  0.002  0.002  0.000  0.000  0.000  0.000  0.000  0.000  0.001  0.000  0.000  0.000  0.000  0.000  0.000  0.000  0.006
   10  0.005  0.002  0.000  0.000  0.000  0.000  0.000  0.000  0.003  0.000  0.000  0.000  0.000  0.000  0.000  0.000  0.009
   11  0.001  0.000  0.000  0.000  0.000  0.000  0.000  0.000  0.001  0.000  0.000  0.000  0.000  0.000  0.000  0.000  0.002
   12  0.000  0.001  0.000  0.000  0.000  0.001  0.000  0.000  0.000  0.000  0.000  0.000  0.000  0.000  0.000  0.000  0.002
   13  0.001  0.001  0.000  0.000  0.000  0.000  0.000  0.000  0.001  0.000  0.000  0.000  0.000  0.000  0.000  0.000  0.003
   14  0.002  0.002  0.000  0.000  0.000  0.000  0.000  0.000  0.001  0.000  0.000  0.000  0.000  0.000  0.000  0.000  0.005
   15  0.004  0.002  0.000  0.000  0.000  0.000  0.000  0.000  0.003  0.000  0.000  0.000  0.000  0.000  0.000  0.000  0.009
   16  0.001  0.000  0.000  0.000  0.000  0.000  0.000  0.000  0.001  0.000  0.000  0.000  0.000  0.000  0.000  0.000  0.002
   17  0.000  0.001  0.000  0.000  0.000  0.001  0.000  0.000  0.000  0.000  0.000  0.000  0.000  0.000  0.000  0.000  0.002
   18  0.001  0.001  0.000  0.000  0.000  0.000  0.000  0.000  0.001  0.000  0.000  0.000  0.000  0.000  0.000  0.000  0.003
   19  0.000  0.000  0.000  0.000  0.000  0.000  0.000  0.000  0.000  0.000  0.000  0.000  0.000  0.000  0.000  0.000  0.000
   20  0.000  0.000  0.000  0.000  0.000  0.000  0.000  0.000  0.000  0.000  0.000  0.000  0.000  0.000  0.000  0.000  0.000
   21  0.004  0.001  0.000  0.000  0.000  0.000  0.000  0.000  0.002  0.000  0.000  0.000  0.000  0.000  0.000  0.000  0.008
   22  0.001  0.000  0.000  0.000  0.000  0.001  0.000  0.000  0.000  0.000  0.000  0.000  0.000  0.000  0.000  0.000  0.002
   23  0.000  0.000  0.000  0.000  0.000  0.000  0.000  0.000  0.000  0.000  0.000  0.000  0.000  0.000  0.000  0.000  0.000
   24  0.000  0.000  0.000  0.000  0.000  0.000  0.000  0.000  0.000  0.000  0.000  0.000  0.000  0.000  0.000  0.000  0.000
tot    0.027  0.015  0.000  0.000  0.000  0.005  0.002  0.000  0.016  0.000  0.000  0.000  0.000  0.000  0.000  0.000  0.066
```

In LAK, on a 7×4×1 mesh, the Fermi level is at 1.3137 eV. The settings and the last cycles are below, and then, as a sample of VASP's projections, those of the highest filled band at the first k-point. The atoms are 4 Hg, 20 Fr, in that order.

```
ENCUT = 500
ISMEAR = 0
SIGMA = 0.1
METAGGA = LAK
LORBIT = 1
RWIGS = 1.32 1.45

       N       E                     dE             d eps       ncg     rms          rms(c)
DAV:  12     0.136400178877E+04   -0.40419E-04   -0.12388E-04  3568   0.281E-02    0.621E-03
DAV:  13     0.136400176858E+04   -0.20197E-04   -0.59967E-05  3472   0.236E-02
   1 F= 0.13640018E+04 E0= 0.13640585E+04  d E =-.113508E+00

band   132 # energy    1.28308096 # occ.  1.33493490
ion      s     py     pz     px    dxy    dyz    dz2    dxz  x2-y2  fy3x2   fxyz   fyz2    fz3   fxz2   fzx2    fx3    tot
    1  0.000  0.000  0.000  0.000  0.000  0.000  0.000  0.000  0.000  0.000  0.000  0.000  0.000  0.000  0.000  0.000  0.000
    2  0.000  0.000  0.000  0.000  0.000  0.000  0.000  0.000  0.000  0.000  0.000  0.000  0.000  0.000  0.000  0.000  0.000
    3  0.000  0.000  0.000  0.000  0.000  0.000  0.000  0.000  0.000  0.000  0.000  0.000  0.000  0.000  0.000  0.000  0.000
    4  0.000  0.000  0.000  0.000  0.000  0.000  0.000  0.000  0.000  0.000  0.000  0.000  0.000  0.000  0.000  0.000  0.000
    5  0.000  0.000  0.000  0.000  0.000  0.000  0.000  0.000  0.000  0.000  0.000  0.000  0.000  0.000  0.000  0.000  0.000
    6  0.004  0.001  0.000  0.000  0.000  0.000  0.000  0.000  0.003  0.000  0.000  0.000  0.000  0.000  0.000  0.000  0.009
    7  0.000  0.000  0.000  0.000  0.000  0.000  0.000  0.000  0.000  0.000  0.000  0.000  0.000  0.000  0.000  0.000  0.001
    8  0.000  0.000  0.000  0.000  0.000  0.000  0.000  0.000  0.000  0.000  0.000  0.000  0.000  0.000  0.000  0.000  0.000
    9  0.003  0.002  0.000  0.000  0.000  0.000  0.000  0.000  0.001  0.000  0.000  0.000  0.000  0.000  0.000  0.000  0.006
   10  0.006  0.002  0.000  0.000  0.000  0.000  0.000  0.000  0.003  0.000  0.000  0.000  0.000  0.000  0.000  0.000  0.011
   11  0.001  0.000  0.000  0.000  0.000  0.000  0.000  0.000  0.000  0.000  0.000  0.000  0.000  0.000  0.000  0.000  0.001
   12  0.000  0.001  0.000  0.000  0.000  0.001  0.000  0.000  0.000  0.000  0.000  0.000  0.000  0.000  0.000  0.000  0.002
   13  0.001  0.001  0.000  0.000  0.000  0.000  0.000  0.000  0.000  0.000  0.000  0.000  0.000  0.000  0.000  0.000  0.002
   14  0.002  0.002  0.000  0.000  0.000  0.000  0.000  0.000  0.001  0.000  0.000  0.000  0.000  0.000  0.000  0.000  0.006
   15  0.006  0.002  0.000  0.000  0.000  0.000  0.000  0.000  0.003  0.000  0.000  0.000  0.000  0.000  0.000  0.000  0.011
   16  0.001  0.000  0.000  0.000  0.000  0.000  0.000  0.000  0.000  0.000  0.000  0.000  0.000  0.000  0.000  0.000  0.001
   17  0.000  0.001  0.000  0.000  0.000  0.001  0.000  0.000  0.000  0.000  0.000  0.000  0.000  0.000  0.000  0.000  0.002
   18  0.001  0.001  0.000  0.000  0.000  0.000  0.000  0.000  0.000  0.000  0.000  0.000  0.000  0.000  0.000  0.000  0.002
   19  0.000  0.000  0.000  0.000  0.000  0.000  0.000  0.000  0.000  0.000  0.000  0.000  0.000  0.000  0.000  0.000  0.000
   20  0.000  0.000  0.000  0.000  0.000  0.000  0.000  0.000  0.000  0.000  0.000  0.000  0.000  0.000  0.000  0.000  0.000
   21  0.004  0.002  0.000  0.000  0.000  0.000  0.000  0.000  0.002  0.000  0.000  0.000  0.000  0.000  0.000  0.000  0.009
   22  0.000  0.000  0.000  0.000  0.000  0.000  0.000  0.000  0.000  0.000  0.000  0.000  0.000  0.000  0.000  0.000  0.001
   23  0.000  0.000  0.000  0.000  0.000  0.000  0.000  0.000  0.000  0.000  0.000  0.000  0.000  0.000  0.000  0.000  0.000
   24  0.000  0.000  0.000  0.000  0.000  0.000  0.000  0.000  0.000  0.000  0.000  0.000  0.000  0.000  0.000  0.000  0.000
tot    0.029  0.014  0.000  0.000  0.000  0.005  0.002  0.000  0.016  0.000  0.000  0.000  0.000  0.000  0.000  0.000  0.066
```

The filled states of r²SCAN, per eV and atom, summed from VASP's projections with a Gaussian of standard deviation 0.15 eV, and the two spectra in barns per eV and atom, are below. Rows with next to no filled states are left out.

| Binding energy (eV) | Hg s | Hg p | Hg d | Fr s | Fr p | Fr d | At 1.5 keV | At 6 keV |
| --- | --- | --- | --- | --- | --- | --- | --- | --- |
| -0.4 | 0.000 | 0.000 | 0.000 | 0.000 | 0.000 | 0.000 | 9.06 | 0.635 |
| -0.2 | 0.000 | 0.002 | 0.000 | 0.002 | 0.003 | 0.002 | 29.8 | 2.1 |
| 0.0 | 0.001 | 0.008 | 0.001 | 0.010 | 0.012 | 0.007 | 63.1 | 4.47 |
| 0.2 | 0.001 | 0.014 | 0.001 | 0.017 | 0.018 | 0.009 | 93.4 | 6.65 |
| 0.4 | 0.002 | 0.018 | 0.001 | 0.020 | 0.021 | 0.007 | 104 | 7.51 |
| 0.6 | 0.003 | 0.016 | 0.001 | 0.016 | 0.017 | 0.004 | 93.6 | 6.79 |
| 0.8 | 0.004 | 0.007 | 0.001 | 0.012 | 0.011 | 0.002 | 73.2 | 5.37 |
| 1.0 | 0.002 | 0.003 | 0.000 | 0.013 | 0.010 | 0.001 | 56.9 | 4.22 |
| 1.2 | 0.004 | 0.002 | 0.000 | 0.010 | 0.007 | 0.000 | 46.8 | 3.47 |
| 1.4 | 0.012 | 0.002 | 0.001 | 0.007 | 0.004 | 0.000 | 40.2 | 2.95 |
| 1.6 | 0.010 | 0.001 | 0.001 | 0.006 | 0.002 | 0.000 | 33.6 | 2.43 |
| 1.8 | 0.011 | 0.001 | 0.001 | 0.004 | 0.001 | 0.000 | 25.8 | 1.83 |
| 2.0 | 0.009 | 0.001 | 0.001 | 0.001 | 0.000 | 0.000 | 17.3 | 1.2 |
| 2.2 | 0.003 | 0.000 | 0.000 | 0.000 | 0.000 | 0.000 | 12.9 | 0.87 |
| 2.4 | 0.008 | 0.001 | 0.001 | 0.000 | 0.000 | 0.000 | 18.1 | 1.19 |
| 2.6 | 0.021 | 0.002 | 0.003 | 0.000 | 0.001 | 0.000 | 27.8 | 1.83 |
| 2.8 | 0.025 | 0.003 | 0.004 | 0.000 | 0.001 | 0.000 | 29.7 | 1.95 |
| 3.0 | 0.009 | 0.001 | 0.001 | 0.000 | 0.000 | 0.000 | 24 | 1.58 |
| 3.2 | 0.009 | 0.001 | 0.001 | 0.000 | 0.000 | 0.000 | 25.6 | 1.67 |
| 3.4 | 0.023 | 0.002 | 0.004 | 0.000 | 0.001 | 0.000 | 37.6 | 2.46 |
| 3.6 | 0.033 | 0.003 | 0.005 | 0.000 | 0.002 | 0.001 | 48.8 | 3.2 |
| 3.8 | 0.029 | 0.003 | 0.004 | 0.000 | 0.002 | 0.000 | 53.1 | 3.49 |
| 4.0 | 0.033 | 0.003 | 0.005 | 0.000 | 0.003 | 0.000 | 52.3 | 3.44 |
| 4.2 | 0.031 | 0.003 | 0.005 | 0.000 | 0.003 | 0.000 | 45 | 2.94 |
| 4.4 | 0.015 | 0.001 | 0.003 | 0.000 | 0.001 | 0.000 | 34.1 | 2.19 |
| 4.6 | 0.009 | 0.000 | 0.002 | 0.000 | 0.001 | 0.000 | 34.3 | 2.12 |
| 4.8 | 0.025 | 0.001 | 0.007 | 0.000 | 0.004 | 0.000 | 51.5 | 3.11 |
| 5.0 | 0.036 | 0.001 | 0.011 | 0.000 | 0.006 | 0.000 | 72.9 | 4.37 |
| 5.2 | 0.042 | 0.002 | 0.013 | 0.000 | 0.008 | 0.000 | 84.1 | 5.03 |
| 5.4 | 0.039 | 0.001 | 0.012 | 0.000 | 0.008 | 0.000 | 81.2 | 4.88 |
| 5.6 | 0.029 | 0.001 | 0.009 | 0.000 | 0.006 | 0.000 | 71.8 | 4.34 |
| 5.8 | 0.031 | 0.001 | 0.009 | 0.001 | 0.007 | 0.000 | 64 | 3.89 |
| 6.0 | 0.026 | 0.000 | 0.007 | 0.000 | 0.006 | 0.000 | 55.7 | 3.4 |
| 6.2 | 0.022 | 0.000 | 0.006 | 0.000 | 0.005 | 0.000 | 48.7 | 2.82 |
| 6.4 | 0.010 | 0.000 | 0.003 | 0.000 | 0.002 | 0.000 | 78.7 | 3.55 |
| 6.6 | 0.001 | 0.000 | 0.021 | 0.000 | 0.000 | 0.000 | 266 | 10.3 |
| 6.8 | 0.001 | 0.000 | 0.156 | 0.000 | 0.001 | 0.000 | 831 | 31.5 |
| 7.0 | 0.003 | 0.001 | 0.490 | 0.000 | 0.003 | 0.000 | 1930 | 73.1 |
| 7.2 | 0.007 | 0.001 | 1.221 | 0.000 | 0.010 | 0.000 | 3180 | 120 |
| 7.4 | 0.007 | 0.001 | 1.434 | 0.000 | 0.014 | 0.000 | 3740 | 142 |
| 7.6 | 0.002 | 0.001 | 0.958 | 0.000 | 0.019 | 0.000 | 3610 | 137 |
| 7.8 | 0.005 | 0.001 | 1.171 | 0.000 | 0.025 | 0.000 | 3400 | 129 |
| 8.0 | 0.011 | 0.002 | 1.112 | 0.000 | 0.017 | 0.000 | 2890 | 110 |
| 8.2 | 0.007 | 0.001 | 0.539 | 0.000 | 0.009 | 0.000 | 1810 | 69 |
| 8.4 | 0.001 | 0.000 | 0.090 | 0.000 | 0.002 | 0.000 | 752 | 28.6 |
| 8.6 | 0.000 | 0.000 | 0.003 | 0.000 | 0.000 | 0.000 | 195 | 7.45 |
| 9.0 | 0.000 | 0.000 | 0.000 | 0.000 | 0.003 | 0.000 | 102 | 7.34 |
| 9.2 | 0.000 | 0.000 | 0.003 | 0.000 | 0.106 | 0.000 | 411 | 30 |
| 9.4 | 0.001 | 0.001 | 0.021 | 0.000 | 0.788 | 0.000 | 1090 | 79.9 |
| 9.6 | 0.004 | 0.001 | 0.035 | 0.000 | 1.559 | 0.000 | 2230 | 165 |
| 9.8 | 0.009 | 0.001 | 0.016 | 0.000 | 2.902 | 0.000 | 3880 | 290 |
| 10.0 | 0.004 | 0.000 | 0.002 | 0.000 | 6.480 | 0.000 | 5060 | 379 |
| 10.2 | 0.000 | 0.000 | 0.000 | 0.000 | 4.566 | 0.000 | 4200 | 315 |
| 10.4 | 0.000 | 0.000 | 0.000 | 0.000 | 0.804 | 0.000 | 2050 | 154 |
| 10.6 | 0.000 | 0.000 | 0.000 | 0.000 | 0.032 | 0.000 | 578 | 43.4 |
| 25.6 | 0.000 | 0.000 | 0.000 | 0.005 | 0.000 | 0.000 | 94.4 | 7.38 |
| 25.8 | 0.000 | 0.000 | 0.000 | 0.135 | 0.000 | 0.000 | 314 | 24.5 |
| 26.0 | 0.000 | 0.000 | 0.000 | 0.676 | 0.000 | 0.000 | 626 | 48.9 |
| 26.2 | 0.000 | 0.000 | 0.000 | 0.617 | 0.000 | 0.000 | 999 | 78.1 |
| 26.4 | 0.000 | 0.000 | 0.000 | 0.940 | 0.000 | 0.000 | 1680 | 131 |
| 26.6 | 0.000 | 0.000 | 0.000 | 2.986 | 0.000 | 0.000 | 2270 | 178 |
| 26.8 | 0.000 | 0.000 | 0.000 | 1.821 | 0.000 | 0.000 | 1860 | 146 |
| 27.0 | 0.000 | 0.000 | 0.000 | 0.196 | 0.000 | 0.000 | 845 | 66.1 |
| 27.2 | 0.000 | 0.000 | 0.000 | 0.004 | 0.000 | 0.000 | 209 | 16.3 |

The peaks at 1.5 keV are below. A peak's place in LAK is the energy that has the same share of the electrons above it.

| Phase | Binding energy (eV) | In LAK (eV) | Height (b/eV per atom) | Made of |
| --- | --- | --- | --- | --- |
| S188 | 0.4 ± <0.1 | 0.4 | 104 | Fr s 37%, Fr p 33%, Hg p 17% |
| S188 | 2.7 ± 0.2 | 2.9 | 30.2 | Hg s 60%, Hg d 28% |
| S188 | 3.9 ± 0.1 | 4.0 | 53.3 | Hg s 57%, Hg d 28% |
| S188 | 5.3 ± 0.1 | 5.4 | 84.2 | Hg s 44%, Hg d 43% |
| S188 | 7.4 ± 0.2 | 7.6 | 3740 | Hg d 99% |
| S188 | 10.0 ± 0.2 | 9.8 | 5060 | Fr p 99% |
| S188 | 26.6 ± <0.1 | 26.6 | 2270 | Fr s 100% |

### Fr, a competing phase

In r²SCAN, on a 9×9×9 mesh, the Fermi level is at 0.9408 eV. The settings and the last cycles are below, and then, as a sample of VASP's projections, those of the highest filled band at the first k-point. The atoms are 1 Fr, in that order.

```
ENCUT = 500
ISMEAR = 0
SIGMA = 0.1
METAGGA = R2SCAN
LORBIT = 1
RWIGS = 1.45

       N       E                     dE             d eps       ncg     rms          rms(c)
DAV:   7    -0.624120737443E+02   -0.19380E-05   -0.61353E-06  2580   0.192E-02    0.464E-03
DAV:   8    -0.624120738701E+02   -0.12574E-06   -0.78235E-07  2372   0.447E-03
   1 F= -.62412074E+02 E0= -.62408910E+02  d E =-.632846E-02

band     5 # energy   -1.02944591 # occ.  2.00000000
ion      s     py     pz     px    dxy    dyz    dz2    dxz  x2-y2  fy3x2   fxyz   fyz2    fz3   fxz2   fzx2    fx3    tot
    1  0.038  0.000  0.000  0.000  0.000  0.000  0.000  0.000  0.000  0.000  0.000  0.000  0.000  0.000  0.000  0.000  0.038
```

In LAK, on a 9×9×9 mesh, the Fermi level is at 0.9375 eV. The settings and the last cycles are below, and then, as a sample of VASP's projections, those of the highest filled band at the first k-point. The atoms are 1 Fr, in that order.

```
ENCUT = 500
ISMEAR = 0
SIGMA = 0.1
METAGGA = LAK
LORBIT = 1
RWIGS = 1.45

       N       E                     dE             d eps       ncg     rms          rms(c)
DAV:   9     0.566610170379E+02   -0.12284E-05   -0.16714E-06  2548   0.966E-03    0.232E-03
DAV:  10     0.566610164327E+02   -0.60527E-06   -0.83156E-07  2280   0.575E-03
   1 F= 0.56661016E+02 E0= 0.56664373E+02  d E =-.671311E-02

band     5 # energy   -1.03646828 # occ.  2.00000000
ion      s     py     pz     px    dxy    dyz    dz2    dxz  x2-y2  fy3x2   fxyz   fyz2    fz3   fxz2   fzx2    fx3    tot
    1  0.039  0.000  0.000  0.000  0.000  0.000  0.000  0.000  0.000  0.000  0.000  0.000  0.000  0.000  0.000  0.000  0.039
```

The filled states of r²SCAN, per eV and atom, summed from VASP's projections with a Gaussian of standard deviation 0.15 eV, and the two spectra in barns per eV and atom, are below. Rows with next to no filled states are left out.

| Binding energy (eV) | Fr s | Fr p | Fr d | At 1.5 keV | At 6 keV |
| --- | --- | --- | --- | --- | --- |
| -0.4 | 0.000 | 0.000 | 0.000 | 8.84 | 0.629 |
| -0.2 | 0.003 | 0.003 | 0.002 | 29.3 | 2.1 |
| 0.0 | 0.012 | 0.014 | 0.008 | 62.7 | 4.53 |
| 0.2 | 0.023 | 0.026 | 0.011 | 90.3 | 6.58 |
| 0.4 | 0.021 | 0.024 | 0.007 | 94.4 | 6.95 |
| 0.6 | 0.017 | 0.018 | 0.003 | 82.5 | 6.14 |
| 0.8 | 0.017 | 0.016 | 0.002 | 69.6 | 5.23 |
| 1.0 | 0.015 | 0.013 | 0.001 | 57.5 | 4.35 |
| 1.2 | 0.012 | 0.008 | 0.000 | 45.2 | 3.44 |
| 1.4 | 0.011 | 0.005 | 0.000 | 34.3 | 2.62 |
| 1.6 | 0.008 | 0.003 | 0.000 | 24.1 | 1.85 |
| 1.8 | 0.005 | 0.001 | 0.000 | 14.3 | 1.1 |
| 2.0 | 0.002 | 0.000 | 0.000 | 6.61 | 0.51 |
| 9.4 | 0.000 | 0.005 | 0.000 | 395 | 29.7 |
| 9.6 | 0.000 | 0.300 | 0.000 | 1850 | 139 |
| 9.8 | 0.000 | 3.747 | 0.000 | 4820 | 362 |
| 10.0 | 0.000 | 9.867 | 0.000 | 7070 | 531 |
| 10.2 | 0.000 | 6.070 | 0.000 | 5840 | 439 |
| 10.4 | 0.000 | 0.885 | 0.000 | 2730 | 205 |
| 10.6 | 0.000 | 0.028 | 0.000 | 719 | 54 |
| 26.0 | 0.001 | 0.000 | 0.000 | 168 | 13.1 |
| 26.2 | 0.087 | 0.000 | 0.000 | 843 | 65.9 |
| 26.4 | 1.548 | 0.000 | 0.000 | 2290 | 179 |
| 26.6 | 4.652 | 0.000 | 0.000 | 3350 | 262 |
| 26.8 | 2.363 | 0.000 | 0.000 | 2650 | 207 |
| 27.0 | 0.203 | 0.000 | 0.000 | 1130 | 88.4 |
| 27.2 | 0.003 | 0.000 | 0.000 | 261 | 20.4 |

The peaks at 1.5 keV are below. A peak's place in LAK is the energy that has the same share of the electrons above it.

| Phase | Binding energy (eV) | In LAK (eV) | Height (b/eV per atom) | Made of |
| --- | --- | --- | --- | --- |
| Fr | 0.3 ± <0.1 | 0.3 | 95.4 | Fr s 46%, Fr p 44% |
| Fr | 10.0 ± 0.2 | 9.8 | 7070 | Fr p 100% |
| Fr | 26.6 ± <0.1 | 26.6 | 3350 | Fr s 100% |

### FrHg2, a competing phase

In r²SCAN, on a 8×6×6 mesh, the Fermi level is at 4.0501 eV. The settings and the last cycles are below, and then, as a sample of VASP's projections, those of the highest filled band at the first k-point. The atoms are 4 Hg, 2 Fr, in that order.

```
ENCUT = 500
ISMEAR = 0
SIGMA = 0.1
METAGGA = R2SCAN
LORBIT = 1
RWIGS = 1.32 1.45

       N       E                     dE             d eps       ncg     rms          rms(c)
DAV:   7    -0.323481979820E+03   -0.92656E-05   -0.89242E-06 13288   0.246E-02    0.112E-02
DAV:   8    -0.323481983882E+03   -0.40617E-05   -0.62732E-06 11912   0.169E-02
   1 F= -.32348198E+03 E0= -.32347360E+03  d E =-.167694E-01

band    49 # energy    3.89331470 # occ.  1.97334820
ion      s     py     pz     px    dxy    dyz    dz2    dxz  x2-y2  fy3x2   fxyz   fyz2    fz3   fxz2   fzx2    fx3    tot
    1  0.000  0.000  0.040  0.000  0.000  0.003  0.000  0.000  0.003  0.000  0.000  0.000  0.000  0.000  0.000  0.000  0.046
    2  0.000  0.000  0.040  0.000  0.000  0.003  0.000  0.000  0.003  0.000  0.000  0.000  0.000  0.000  0.000  0.000  0.046
    3  0.000  0.040  0.000  0.000  0.000  0.003  0.002  0.000  0.000  0.000  0.000  0.000  0.000  0.000  0.000  0.000  0.046
    4  0.000  0.040  0.000  0.000  0.000  0.003  0.002  0.000  0.000  0.000  0.000  0.000  0.000  0.000  0.000  0.000  0.046
    5  0.003  0.007  0.006  0.000  0.000  0.003  0.001  0.000  0.003  0.000  0.000  0.000  0.000  0.000  0.000  0.000  0.023
    6  0.003  0.007  0.006  0.000  0.000  0.003  0.001  0.000  0.003  0.000  0.000  0.000  0.000  0.000  0.000  0.000  0.023
tot    0.007  0.094  0.093  0.000  0.000  0.019  0.005  0.000  0.012  0.000  0.000  0.001  0.000  0.000  0.000  0.000  0.231
```

In LAK, on a 8×6×6 mesh, the Fermi level is at 4.5113 eV. The settings and the last cycles are below, and then, as a sample of VASP's projections, those of the highest filled band at the first k-point. The atoms are 4 Hg, 2 Fr, in that order.

```
ENCUT = 500
ISMEAR = 0
SIGMA = 0.1
METAGGA = LAK
LORBIT = 1
RWIGS = 1.32 1.45

       N       E                     dE             d eps       ncg     rms          rms(c)
DAV:   7     0.344396547795E+03   -0.12201E-04   -0.10797E-04 22008   0.905E-02    0.236E-02
DAV:   8     0.344396543795E+03   -0.40002E-05   -0.43726E-05 16448   0.438E-02
   1 F= 0.34439654E+03 E0= 0.34440511E+03  d E =-.171390E-01

band    49 # energy    4.37455086 # occ.  1.94680381
ion      s     py     pz     px    dxy    dyz    dz2    dxz  x2-y2  fy3x2   fxyz   fyz2    fz3   fxz2   fzx2    fx3    tot
    1  0.001  0.000  0.040  0.000  0.000  0.002  0.000  0.000  0.002  0.000  0.000  0.000  0.000  0.000  0.000  0.000  0.046
    2  0.001  0.000  0.040  0.000  0.000  0.002  0.000  0.000  0.002  0.000  0.000  0.000  0.000  0.000  0.000  0.000  0.046
    3  0.001  0.039  0.000  0.000  0.000  0.003  0.002  0.000  0.000  0.000  0.000  0.000  0.000  0.000  0.000  0.000  0.046
    4  0.000  0.039  0.000  0.000  0.000  0.003  0.002  0.000  0.000  0.000  0.000  0.000  0.000  0.000  0.000  0.000  0.045
    5  0.003  0.007  0.006  0.000  0.000  0.004  0.001  0.000  0.003  0.000  0.000  0.000  0.000  0.000  0.000  0.000  0.024
    6  0.003  0.008  0.006  0.000  0.000  0.004  0.001  0.000  0.003  0.000  0.000  0.000  0.000  0.000  0.000  0.000  0.024
tot    0.008  0.094  0.094  0.000  0.000  0.017  0.005  0.000  0.011  0.000  0.000  0.001  0.001  0.000  0.000  0.000  0.231
```

The filled states of r²SCAN, per eV and atom, summed from VASP's projections with a Gaussian of standard deviation 0.15 eV, and the two spectra in barns per eV and atom, are below. Rows with next to no filled states are left out.

| Binding energy (eV) | Hg s | Hg p | Hg d | Fr s | Fr p | Fr d | At 1.5 keV | At 6 keV |
| --- | --- | --- | --- | --- | --- | --- | --- | --- |
| -0.4 | 0.000 | 0.001 | 0.000 | 0.000 | 0.000 | 0.000 | 12 | 0.794 |
| -0.2 | 0.001 | 0.010 | 0.001 | 0.001 | 0.002 | 0.001 | 40 | 2.64 |
| 0.0 | 0.003 | 0.041 | 0.004 | 0.003 | 0.007 | 0.005 | 82.7 | 5.48 |
| 0.2 | 0.007 | 0.060 | 0.007 | 0.005 | 0.011 | 0.006 | 112 | 7.46 |
| 0.4 | 0.008 | 0.047 | 0.005 | 0.006 | 0.009 | 0.004 | 108 | 7.24 |
| 0.6 | 0.009 | 0.027 | 0.003 | 0.004 | 0.005 | 0.002 | 86.8 | 5.91 |
| 0.8 | 0.018 | 0.023 | 0.003 | 0.004 | 0.004 | 0.001 | 70.5 | 4.88 |
| 1.0 | 0.018 | 0.019 | 0.002 | 0.004 | 0.003 | 0.001 | 56.3 | 3.94 |
| 1.2 | 0.011 | 0.009 | 0.001 | 0.002 | 0.001 | 0.000 | 41.6 | 2.94 |
| 1.4 | 0.018 | 0.003 | 0.001 | 0.000 | 0.000 | 0.000 | 36.8 | 2.61 |
| 1.6 | 0.036 | 0.003 | 0.002 | 0.000 | 0.000 | 0.000 | 42 | 2.98 |
| 1.8 | 0.035 | 0.003 | 0.002 | 0.000 | 0.000 | 0.000 | 47.9 | 3.38 |
| 2.0 | 0.035 | 0.003 | 0.003 | 0.000 | 0.001 | 0.000 | 56.1 | 3.92 |
| 2.2 | 0.047 | 0.005 | 0.004 | 0.000 | 0.001 | 0.001 | 72.4 | 5.02 |
| 2.4 | 0.070 | 0.007 | 0.006 | 0.000 | 0.002 | 0.001 | 91.8 | 6.33 |
| 2.6 | 0.073 | 0.007 | 0.007 | 0.000 | 0.002 | 0.001 | 105 | 7.19 |
| 2.8 | 0.069 | 0.007 | 0.007 | 0.000 | 0.003 | 0.001 | 115 | 7.84 |
| 3.0 | 0.083 | 0.007 | 0.010 | 0.000 | 0.004 | 0.001 | 131 | 8.78 |
| 3.2 | 0.096 | 0.008 | 0.014 | 0.000 | 0.005 | 0.001 | 146 | 9.59 |
| 3.4 | 0.089 | 0.007 | 0.015 | 0.000 | 0.005 | 0.001 | 154 | 9.97 |
| 3.6 | 0.088 | 0.007 | 0.017 | 0.000 | 0.005 | 0.001 | 167 | 10.6 |
| 3.8 | 0.108 | 0.008 | 0.022 | 0.000 | 0.007 | 0.002 | 190 | 11.9 |
| 4.0 | 0.114 | 0.008 | 0.025 | 0.001 | 0.009 | 0.002 | 215 | 13.4 |
| 4.2 | 0.118 | 0.007 | 0.028 | 0.001 | 0.011 | 0.002 | 249 | 15.3 |
| 4.4 | 0.146 | 0.008 | 0.039 | 0.001 | 0.016 | 0.002 | 298 | 18.1 |
| 4.6 | 0.173 | 0.008 | 0.050 | 0.001 | 0.026 | 0.002 | 337 | 20.3 |
| 4.8 | 0.168 | 0.008 | 0.052 | 0.001 | 0.030 | 0.002 | 327 | 19.6 |
| 5.0 | 0.111 | 0.005 | 0.036 | 0.001 | 0.021 | 0.001 | 267 | 15.9 |
| 5.2 | 0.074 | 0.003 | 0.025 | 0.001 | 0.017 | 0.001 | 206 | 12.3 |
| 5.4 | 0.068 | 0.003 | 0.024 | 0.000 | 0.019 | 0.000 | 179 | 10.6 |
| 5.6 | 0.069 | 0.003 | 0.024 | 0.001 | 0.021 | 0.000 | 177 | 10.6 |
| 5.8 | 0.074 | 0.003 | 0.027 | 0.001 | 0.024 | 0.000 | 183 | 10.9 |
| 6.0 | 0.077 | 0.002 | 0.029 | 0.001 | 0.026 | 0.000 | 177 | 10.5 |
| 6.2 | 0.056 | 0.002 | 0.021 | 0.001 | 0.019 | 0.000 | 166 | 9.46 |
| 6.4 | 0.041 | 0.001 | 0.016 | 0.001 | 0.013 | 0.000 | 295 | 13.5 |
| 6.6 | 0.031 | 0.001 | 0.046 | 0.001 | 0.009 | 0.000 | 1130 | 44.5 |
| 6.8 | 0.019 | 0.001 | 0.597 | 0.001 | 0.007 | 0.000 | 3690 | 141 |
| 7.0 | 0.017 | 0.003 | 2.623 | 0.000 | 0.022 | 0.000 | 8000 | 304 |
| 7.2 | 0.019 | 0.004 | 4.431 | 0.000 | 0.062 | 0.000 | 12100 | 458 |
| 7.4 | 0.027 | 0.003 | 4.729 | 0.000 | 0.106 | 0.001 | 14100 | 538 |
| 7.6 | 0.038 | 0.003 | 4.499 | 0.001 | 0.105 | 0.001 | 14800 | 563 |
| 7.8 | 0.054 | 0.006 | 5.139 | 0.001 | 0.101 | 0.001 | 14500 | 552 |
| 8.0 | 0.037 | 0.006 | 4.519 | 0.001 | 0.073 | 0.000 | 11800 | 449 |
| 8.2 | 0.009 | 0.003 | 1.823 | 0.000 | 0.021 | 0.000 | 6910 | 263 |
| 8.4 | 0.001 | 0.000 | 0.258 | 0.000 | 0.002 | 0.000 | 2660 | 101 |
| 8.6 | 0.000 | 0.000 | 0.009 | 0.000 | 0.004 | 0.000 | 739 | 31.4 |
| 8.8 | 0.000 | 0.000 | 0.009 | 0.000 | 0.104 | 0.000 | 541 | 34.1 |
| 9.0 | 0.003 | 0.001 | 0.065 | 0.000 | 0.750 | 0.000 | 1100 | 75.1 |
| 9.2 | 0.010 | 0.003 | 0.131 | 0.000 | 1.560 | 0.000 | 1690 | 116 |
| 9.4 | 0.015 | 0.004 | 0.102 | 0.000 | 1.436 | 0.000 | 1840 | 127 |
| 9.6 | 0.025 | 0.004 | 0.074 | 0.000 | 1.357 | 0.000 | 1560 | 109 |
| 9.8 | 0.023 | 0.002 | 0.034 | 0.000 | 0.782 | 0.000 | 1000 | 70.9 |
| 10.0 | 0.006 | 0.000 | 0.006 | 0.000 | 0.159 | 0.000 | 444 | 31.5 |
| 10.2 | 0.000 | 0.000 | 0.000 | 0.000 | 0.010 | 0.000 | 124 | 8.87 |
| 25.2 | 0.000 | 0.000 | 0.000 | 0.004 | 0.000 | 0.000 | 144 | 11.3 |
| 25.4 | 0.000 | 0.000 | 0.000 | 0.172 | 0.000 | 0.000 | 517 | 40.5 |
| 25.6 | 0.000 | 0.000 | 0.000 | 1.157 | 0.000 | 0.000 | 1010 | 78.7 |
| 25.8 | 0.000 | 0.000 | 0.000 | 1.339 | 0.000 | 0.000 | 1060 | 82.8 |
| 26.0 | 0.000 | 0.000 | 0.000 | 0.266 | 0.000 | 0.000 | 603 | 47.1 |
| 26.2 | 0.000 | 0.000 | 0.000 | 0.009 | 0.000 | 0.000 | 186 | 14.5 |

The peaks at 1.5 keV are below. A peak's place in LAK is the energy that has the same share of the electrons above it.

| Phase | Binding energy (eV) | In LAK (eV) | Height (b/eV per atom) | Made of |
| --- | --- | --- | --- | --- |
| FrHg2 | 0.3 ± <0.1 | 0.3 | 114 | Hg p 50%, Fr p 15%, Hg d 15% |
| FrHg2 | 4.7 ± 0.2 | 4.9 | 340 | Hg s 45%, Hg d 43% |
| FrHg2 | 7.7 ± 0.3 | 8.0 | 14800 | Hg d 99% |
| FrHg2 | 9.4 ± 0.2 | 9.6 | 1840 | Fr p 83%, Hg d 16% |
| FrHg2 | 25.7 ± 0.4 | 26.1 | 1110 | Fr s 100% |

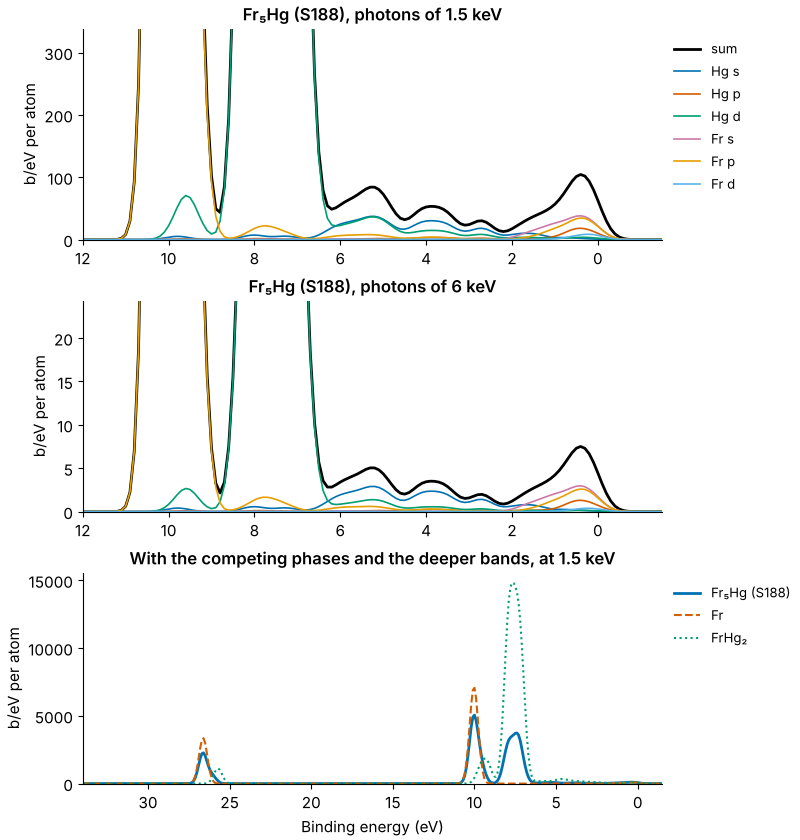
The valence photoemission of Fr5Hg (S188) in r²SCAN without spin–orbit coupling, by orbital at two photon energies, and beside its competing phases. Each crystal's energies are counted from its own valence top, or Fermi level if it has no gap, and lines are drawn 0.6 eV wide. The first two panels are scaled to the upper band, so a deeper peak may run off them.


Each is the whole time from the start to the converged result. Like runs can differ several times over from one machine to another.

```
```
